# Simulated properties of LiLaYGe3Se9Cl, polymorph F1 (part 1 of 5)

The nominal charges in LiLaYGe3Se9Cl are Li +1, La +3, Y +3, Ge +4, Se -2 and Cl -1. A structure search gave the polymorphs and their orderings their names. “The learned potential” is the interatomic potential of that search. PET-MAD and PET-OMat are open learned potentials, and are named wherever they're used. These logs supplement a report on the compound, whose other calculations supply the inputs that aren't derived here.

F1-1, one ordering of polymorph F1, as relaxed in r²SCAN+rVV10 with no U, in fractional coordinates:
P1; a 12.171, b 12.301, c 15.353, α 90.0, β 90.0, γ 61.1
Li 0.021 0.043 0.327
Li 0.752 0.140 0.422
Li 0.409 0.261 0.424
Li 0.020 0.043 0.518
La 0.335 0.357 0.661
La 0.975 0.793 0.424
La 0.335 0.357 0.187
La 0.335 0.353 0.924
Y 0.654 0.691 0.676
Y 0.658 0.669 0.424
Y 0.654 0.691 0.173
Y 0.655 0.692 0.924
Ge 0.016 0.518 0.547
Ge 0.016 0.518 0.302
Ge 0.486 0.998 0.551
Ge 0.486 0.998 0.298
Ge 0.538 0.473 0.799
Ge 0.547 0.469 0.549
Ge 0.014 0.523 0.050
Ge 0.014 0.524 0.799
Ge 0.484 0.999 0.050
Ge 0.484 0.999 0.799
Ge 0.547 0.469 0.300
Ge 0.538 0.473 0.050
Se 0.623 0.969 0.173
Se 0.011 0.398 0.424
Se 0.409 0.588 0.924
Se 0.412 0.587 0.672
Se 0.044 0.387 0.176
Se 0.621 0.978 0.424
Se 0.824 0.708 0.301
Se 0.824 0.709 0.548
Se 0.171 0.576 0.543
Se 0.183 0.560 0.796
Se 0.564 0.274 0.303
Se 0.564 0.274 0.545
Se 0.731 0.481 0.291
Se 0.731 0.481 0.558
Se 0.461 0.822 0.548
Se 0.455 0.824 0.800
Se 0.300 0.180 0.306
Se 0.300 0.180 0.542
Se 0.623 0.969 0.676
Se 0.041 0.389 0.924
Se 0.439 0.601 0.424
Se 0.412 0.587 0.177
Se 0.044 0.387 0.672
Se 0.619 0.972 0.924
Se 0.826 0.712 0.798
Se 0.826 0.712 0.050
Se 0.183 0.560 0.053
Se 0.171 0.576 0.306
Se 0.551 0.279 0.795
Se 0.551 0.279 0.053
Se 0.721 0.490 0.801
Se 0.721 0.490 0.048
Se 0.455 0.824 0.049
Se 0.461 0.822 0.300
Se 0.298 0.185 0.794
Se 0.298 0.184 0.054
Cl 0.908 0.199 0.423
Cl 0.151 0.881 0.423
Cl 0.874 0.980 0.548
Cl 0.874 0.979 0.299
Li has 3 or 5 Se/Cl at 2.27–3.17 Å (uncounted ones from 3.09); La has 7 or 8 Se/Cl at 2.77–3.41 Å; Y has 7 Se at 2.88–3.26 Å; Ge has 4 Se at 2.29–2.48 Å.
By those neighbours, the Li polyhedra share edges with one another and form isolated groups; the La polyhedra share corners and faces with one another and form chains; the Y polyhedra share faces with one another and form chains; the Ge polyhedra share corners with one another and form chains. All the bonds between cations and anions together form a three-dimensional network.

A calculation below may use another cell or other axes, or relax the structure again.

## Charges and bonding of LiLaYGe3Se9Cl in polymorph F1

Values are weighted means over 2 orderings of this polymorph, ordering F1-1 (P1) (84%) and ordering F1-4 (P1) (15%), which together stand for 99% of its weight at 300 K. Each one's share includes the orderings that it stands for, which have no DFT of their own.

Bader's analysis divides space at the surfaces across which the electron density has no gradient, so that each nucleus has a basin. The basins were found in the density of all electrons, rebuilt from the projector-augmented waves, with the weights of Yu and Trinkle in critic2. The smooth valence density was then added up in them, since a grid can't resolve the cusps at the nuclei.

### Ordering F1-1 (P1)

The cell has 64 atoms, and these vectors in Å, which fix the axes x, y and z and all fractional coordinates: a₁ = (12.1710, 0.0515, 0.0027); a₂ = (5.9063, 10.7908, 0.0016); a₃ = (0.0051, 0.0006, 15.3530). The density is that of r²SCAN+rVV10 in VASP at 600 eV, on a 2×2×1 mesh of k-points, and is tabulated on a grid of 216×216×256 points.

```
       N       E                     dE             d eps       ncg     rms          rms(c)
DAV:   1    -0.977018877540E+03   -0.97702E+03   -0.17689E+01  4176   0.207E+01    0.496E+00
DAV:   2    -0.976713036236E+03    0.30584E+00   -0.25386E+00  4888   0.104E+01    0.592E+00
DAV:   3    -0.976693860557E+03    0.19176E-01   -0.49597E-01  4984   0.308E+00    0.509E+00
DAV:   4    -0.976650585092E+03    0.43275E-01   -0.11421E-01  4952   0.166E+00    0.299E+00
DAV:   5    -0.976624889895E+03    0.25695E-01   -0.21277E-01  4616   0.198E+00    0.666E-01
DAV:   6    -0.976630234178E+03   -0.53443E-02   -0.57254E-02  4896   0.938E-01    0.745E-01
DAV:   7    -0.976631087236E+03   -0.85306E-03   -0.70940E-03  5032   0.353E-01    0.736E-01
DAV:   8    -0.976631720962E+03   -0.63373E-03   -0.18891E-03  5008   0.187E-01    0.497E-01
DAV:   9    -0.976632898352E+03   -0.11774E-02   -0.13692E-03  4832   0.146E-01    0.180E-01
DAV:  10    -0.976633563734E+03   -0.66538E-03   -0.31894E-04  3760   0.865E-02    0.766E-02
DAV:  11    -0.976634383272E+03   -0.81954E-03   -0.28567E-04  3088   0.728E-02    0.455E-02
DAV:  12    -0.976634907805E+03   -0.52453E-03   -0.17553E-04  3008   0.589E-02    0.622E-02
DAV:  13    -0.976635259550E+03   -0.35175E-03   -0.11577E-04  2824   0.515E-02    0.387E-02
DAV:  14    -0.976635791186E+03   -0.53164E-03   -0.49355E-04  3104   0.640E-02    0.531E-02
DAV:  15    -0.976635829581E+03   -0.38395E-04   -0.42454E-05  2352   0.622E-02    0.356E-02
DAV:  16    -0.976635847411E+03   -0.17830E-04   -0.14305E-05  2016   0.314E-02
   1 F= -.97663585E+03 E0= -.97663585E+03  d E =-.122405E-37
```

This is critic2's table, with the atoms in order of atomic number. Volumes are in bohr³, each of 0.14818 Å³. The last column has the valence electrons in each basin, and the columns cp, ncp and mult, which label the sites, aren't used. Nor are Pop and Lap, the sums of the whole density and its Laplacian, which the cusps spoil.

```
* Integrated atomic properties
# Integrable properties 1 to 4
# Id   cp   ncp   Name  Z   mult     Volume            Pop             Lap          electrons
  1    1    1      Li   3   --   4.15803332E+01  2.08867605E+00 -9.80704741E-02  2.08875694E+00
  2    2    2      Li   3   --   2.63321572E+01  2.09326226E+00 -2.42380285E-01  2.09317746E+00
  3    3    3      Li   3   --   2.93240821E+01  2.09969822E+00 -3.53384710E-02  2.10016603E+00
  4    4    4      Li   3   --   4.12638575E+01  2.08895028E+00 -5.06602854E-02  2.08923956E+00
  5    5    5      Cl   17  --   2.81168061E+02  1.83882967E+01 -1.38716297E+00  7.89122832E+00
  6    6    6      Cl   17  --   2.93088268E+02  1.75676555E+01 -7.84987138E-01  7.81233450E+00
  7    7    7      Cl   17  --   3.54867841E+02  1.76007301E+01  9.12652303E-01  7.78937726E+00
  8    8    8      Cl   17  --   3.55439636E+02  1.74953853E+01 -1.09723049E+00  7.79113095E+00
  9    9    9      Ge   32  --   1.04311849E+02  3.13782503E+01  2.14314785E+00  1.30536327E+01
  10   10   10     Ge   32  --   1.04285493E+02  3.09654312E+01  5.03479641E-01  1.30532935E+01
  11   11   11     Ge   32  --   1.07490125E+02  3.14848781E+01 -1.13590426E+00  1.30211271E+01
  12   12   12     Ge   32  --   1.07463234E+02  3.02399426E+01 -6.91240710E-01  1.30212029E+01
  13   13   13     Ge   32  --   1.09595182E+02  2.98867307E+01  3.48673330E-02  1.30202272E+01
  14   14   14     Ge   32  --   1.07497386E+02  2.98901659E+01  4.06810858E+00  1.30142766E+01
  15   15   15     Ge   32  --   1.08147644E+02  3.31125360E+01 -1.53738394E+00  1.30258402E+01
  16   16   16     Ge   32  --   1.08151257E+02  3.03039889E+01  1.95294860E-01  1.30257851E+01
  17   17   17     Ge   32  --   1.07655455E+02  3.04212947E+01  3.86848221E-01  1.30177516E+01
  18   18   18     Ge   32  --   1.07685570E+02  2.97561201E+01 -1.12615899E+00  1.30177791E+01
  19   19   19     Ge   32  --   1.07453722E+02  3.07424698E+01  2.65617320E+00  1.30135452E+01
  20   20   20     Ge   32  --   1.09597389E+02  3.10773369E+01  1.34752777E+00  1.30202045E+01
  21   21   21     Se   34  --   2.36456279E+02  3.39167539E+01  9.93896174E-01  6.58558057E+00
  22   22   22     Se   34  --   2.15665102E+02  3.33266540E+01  1.20348115E+00  6.47802367E+00
  23   23   23     Se   34  --   2.63431216E+02  3.37258456E+01 -1.25098182E-01  6.60841176E+00
  24   24   24     Se   34  --   2.50055283E+02  3.70419142E+01 -8.72258008E+00  6.62899929E+00
  25   25   25     Se   34  --   2.80159928E+02  3.37422263E+01 -1.51307570E+00  6.56649638E+00
  26   26   26     Se   34  --   2.07061859E+02  3.34080837E+01  1.79285979E+00  6.71282280E+00
  27   27   27     Se   34  --   2.06814054E+02  4.80618646E+01  4.22313237E+00  6.93016165E+00
  28   28   28     Se   34  --   2.07052201E+02  3.97051486E+01  4.52634889E+00  6.93029175E+00
  29   29   29     Se   34  --   2.61065730E+02  3.48095510E+01 -1.58508491E-01  6.82031810E+00
  30   30   30     Se   34  --   3.24645344E+02  3.38828929E+01  7.39046035E-01  6.78948460E+00
  31   31   31     Se   34  --   2.55344010E+02  3.37882755E+01  3.53056763E-01  6.88879096E+00
  32   32   32     Se   34  --   2.55776628E+02  3.40365258E+01  5.33097411E-01  6.88366192E+00
  33   33   33     Se   34  --   2.39123682E+02  3.39075004E+01 -7.81610493E+00  6.84474585E+00
  34   34   34     Se   34  --   2.40322092E+02  3.58230274E+01 -1.13970160E+01  6.84545038E+00
  35   35   35     Se   34  --   2.57615854E+02  3.35735966E+01  2.65322232E+00  6.85960635E+00
  36   36   36     Se   34  --   3.36252063E+02  3.47338773E+01  1.88673102E+00  6.86333739E+00
  37   37   37     Se   34  --   2.84080126E+02  3.37769706E+01  2.53817512E-01  6.81514695E+00
  38   38   38     Se   34  --   2.84560557E+02  3.64185468E+01 -2.28577680E-01  6.81475297E+00
  39   39   39     Se   34  --   2.36997581E+02  3.49843166E+01  1.53255947E+00  6.58509826E+00
  40   40   40     Se   34  --   3.08382723E+02  3.43598387E+01 -1.72562496E+00  6.56964594E+00
  41   41   41     Se   34  --   2.07916745E+02  3.35046352E+01  1.33139186E+00  6.58711699E+00
  42   42   42     Se   34  --   2.49929054E+02  3.39116968E+01 -2.73772746E+00  6.62849559E+00
  43   43   43     Se   34  --   2.80595026E+02  3.36802227E+01 -1.61695570E+00  6.56637189E+00
  44   44   44     Se   34  --   3.02396728E+02  3.35501042E+01  8.12053932E-02  6.60528974E+00
  45   45   45     Se   34  --   2.92008109E+02  3.36206727E+01  1.18698265E+00  6.83606007E+00
  46   46   46     Se   34  --   2.91651391E+02  3.46723590E+01 -1.40250703E+00  6.83602857E+00
  47   47   47     Se   34  --   3.24231555E+02  3.34245021E+01  7.45104481E-02  6.78962158E+00
  48   48   48     Se   34  --   2.60310215E+02  3.41296069E+01 -7.33595574E-02  6.82050997E+00
  49   49   49     Se   34  --   3.34943723E+02  3.38447323E+01 -2.70515106E+00  6.78629555E+00
  50   50   50     Se   34  --   3.34643435E+02  3.37518871E+01 -3.62297230E+00  6.78638680E+00
  51   51   51     Se   34  --   3.00860594E+02  3.44247051E+01 -9.40030617E-01  6.84096073E+00
  52   52   52     Se   34  --   3.00786683E+02  3.37392512E+01  2.51076716E+00  6.84106025E+00
  53   53   53     Se   34  --   3.36247658E+02  3.37813047E+01 -8.23018336E-01  6.86362155E+00
  54   54   54     Se   34  --   2.56612561E+02  3.45410135E+01  3.52860587E+00  6.85952719E+00
  55   55   55     Se   34  --   3.06307060E+02  3.41890279E+01  2.07693721E+00  6.78787397E+00
  56   56   56     Se   34  --   3.07370373E+02  3.67594416E+01  3.76404234E+00  6.78820774E+00
  57   57   57     Y    39  --   1.03974635E+02  3.62465951E+01  2.24905024E+00  9.06529027E+00
  58   58   58     Y    39  --   1.03338519E+02  3.57761722E+01 -1.96569078E+00  9.06611611E+00
  59   59   59     Y    39  --   1.03953691E+02  3.59461869E+01  8.00533847E-01  9.06544252E+00
  60   60   60     Y    39  --   1.04436993E+02  3.56057006E+01 -1.39552256E+00  9.06535502E+00
  61   61   61     La   57  --   1.46648107E+02  5.34791862E+01  3.15771495E+00  9.16944119E+00
  62   62   62     La   57  --   1.43190413E+02  5.31115728E+01 -1.61191048E-04  9.00322753E+00
  63   63   63     La   57  --   1.46558480E+02  5.39914633E+01  1.59511979E+00  9.16957785E+00
  64   64   64     La   57  --   1.44234223E+02  5.32674374E+01  1.99320386E+00  9.19117349E+00
  65    --   --    ??   --  --   2.75156811E+00  1.61271221E-05  4.16402855E-05  1.36572224E-05
  66    --   --    ??   --  --   1.91104923E+00  1.06667696E-05  5.08864523E-05  8.94482839E-06
  67    --   --    ??   --  --   3.12521996E+00  9.06092976E-06 -3.97547493E-02  5.89248074E-06
  68    --   --    ??   --  --   3.28659847E+00  6.77067332E-06 -1.45774551E-05  3.15224797E-06
  69    --   --    ??   --  --   2.29556405E+00  6.10966378E-06 -4.73903589E-01  3.77477775E-06
  70    --   --    ??   --  --   5.25268159E+00  8.24714705E-06  5.04747597E-07  2.15053700E-06
  71    --   --    ??   --  --   2.77043108E+00  5.28426657E-06 -8.95333018E-06  2.23150441E-06
  72    --   --    ??   --  --   5.17993094E+00  7.54993351E-06  4.99551926E-01  1.49162475E-06
  73    --   --    ??   --  --   1.55783130E+00  2.54402784E-06  8.04249909E-06  7.72985279E-07
  74    --   --    ??   --  --   3.90750377E-01  7.78150710E-07 -1.23453238E-02  3.65824166E-07
  75    --   --    ??   --  --   4.45299039E-01  7.34533198E-07 -1.06836740E-01  2.49801638E-07
  76    --   --    ??   --  --   3.04642886E-01  4.48168109E-07 -2.74513343E-06  1.13303960E-07
------------------------------------------------------------------------------------------------
  Sum                            1.35756784E+04  2.05865476E+03 -2.61170224E-11  5.11999999E+02
```

critic2 took 68.7 s, reading the grids included, with 16 threads (AMD EPYC).

The basins hold 512.000 of the cell's 512 valence electrons, and fill 2011.71 of its 2011.71 Å³. An atom's charge is the valence count that the calculation gives it, less the electrons N in its basin. Its radius is that of a sphere of the basin's volume.

| Site | Atoms | Fractional position | Valence | N | Charge (e) | Volume (Å³) | Radius (Å) |
| --- | --- | --- | --- | --- | --- | --- | --- |
| Li1 | 1 | 0.021 0.043 0.327 | 3 | 2.089 | +0.911 | 6.16 | 1.14 |
| Li2 | 1 | 0.752 0.140 0.422 | 3 | 2.093 | +0.907 | 3.90 | 0.98 |
| Li3 | 1 | 0.409 0.261 0.424 | 3 | 2.100 | +0.900 | 4.35 | 1.01 |
| Li4 | 1 | 0.020 0.043 0.518 | 3 | 2.089 | +0.911 | 6.11 | 1.13 |
| La1 | 1 | 0.335 0.357 0.661 | 11 | 9.169 | +1.831 | 21.73 | 1.73 |
| La2 | 1 | 0.975 0.793 0.424 | 11 | 9.003 | +1.997 | 21.22 | 1.72 |
| La3 | 1 | 0.335 0.357 0.187 | 11 | 9.170 | +1.830 | 21.72 | 1.73 |
| La4 | 1 | 0.335 0.353 0.924 | 11 | 9.191 | +1.809 | 21.37 | 1.72 |
| Y1 | 1 | 0.654 0.691 0.676 | 11 | 9.065 | +1.935 | 15.41 | 1.54 |
| Y2 | 1 | 0.658 0.669 0.424 | 11 | 9.066 | +1.934 | 15.31 | 1.54 |
| Y3 | 1 | 0.654 0.691 0.173 | 11 | 9.065 | +1.935 | 15.40 | 1.54 |
| Y4 | 1 | 0.655 0.692 0.924 | 11 | 9.065 | +1.935 | 15.48 | 1.55 |
| Ge1 | 1 | 0.016 0.518 0.547 | 14 | 13.054 | +0.946 | 15.46 | 1.55 |
| Ge2 | 1 | 0.016 0.518 0.302 | 14 | 13.053 | +0.947 | 15.45 | 1.55 |
| Ge3 | 1 | 0.486 0.998 0.551 | 14 | 13.021 | +0.979 | 15.93 | 1.56 |
| Ge4 | 1 | 0.486 0.998 0.298 | 14 | 13.021 | +0.979 | 15.92 | 1.56 |
| Ge5 | 1 | 0.538 0.473 0.799 | 14 | 13.020 | +0.980 | 16.24 | 1.57 |
| Ge6 | 1 | 0.547 0.469 0.549 | 14 | 13.014 | +0.986 | 15.93 | 1.56 |
| Ge7 | 1 | 0.014 0.523 0.050 | 14 | 13.026 | +0.974 | 16.03 | 1.56 |
| Ge8 | 1 | 0.014 0.524 0.799 | 14 | 13.026 | +0.974 | 16.03 | 1.56 |
| Ge9 | 1 | 0.484 0.999 0.050 | 14 | 13.018 | +0.982 | 15.95 | 1.56 |
| Ge10 | 1 | 0.484 0.999 0.799 | 14 | 13.018 | +0.982 | 15.96 | 1.56 |
| Ge11 | 1 | 0.547 0.469 0.300 | 14 | 13.014 | +0.986 | 15.92 | 1.56 |
| Ge12 | 1 | 0.538 0.473 0.050 | 14 | 13.020 | +0.980 | 16.24 | 1.57 |
| Se1 | 1 | 0.623 0.969 0.173 | 6 | 6.586 | -0.586 | 35.04 | 2.03 |
| Se2 | 1 | 0.011 0.398 0.424 | 6 | 6.478 | -0.478 | 31.96 | 1.97 |
| Se3 | 1 | 0.409 0.588 0.924 | 6 | 6.608 | -0.608 | 39.04 | 2.10 |
| Se4 | 1 | 0.412 0.587 0.672 | 6 | 6.629 | -0.629 | 37.05 | 2.07 |
| Se5 | 1 | 0.044 0.387 0.176 | 6 | 6.566 | -0.566 | 41.52 | 2.15 |
| Se6 | 1 | 0.621 0.978 0.424 | 6 | 6.713 | -0.713 | 30.68 | 1.94 |
| Se7 | 1 | 0.824 0.709 0.301 | 6 | 6.930 | -0.930 | 30.65 | 1.94 |
| Se8 | 1 | 0.824 0.709 0.548 | 6 | 6.930 | -0.930 | 30.68 | 1.94 |
| Se9 | 1 | 0.171 0.576 0.543 | 6 | 6.820 | -0.820 | 38.69 | 2.10 |
| Se10 | 1 | 0.183 0.560 0.796 | 6 | 6.790 | -0.790 | 48.11 | 2.26 |
| Se11 | 1 | 0.564 0.274 0.303 | 6 | 6.889 | -0.889 | 37.84 | 2.08 |
| Se12 | 1 | 0.564 0.274 0.545 | 6 | 6.884 | -0.884 | 37.90 | 2.08 |
| Se13 | 1 | 0.731 0.481 0.291 | 6 | 6.845 | -0.845 | 35.43 | 2.04 |
| Se14 | 1 | 0.731 0.481 0.558 | 6 | 6.846 | -0.846 | 35.61 | 2.04 |
| Se15 | 1 | 0.461 0.822 0.548 | 6 | 6.860 | -0.860 | 38.17 | 2.09 |
| Se16 | 1 | 0.455 0.824 0.800 | 6 | 6.863 | -0.863 | 49.83 | 2.28 |
| Se17 | 1 | 0.300 0.180 0.306 | 6 | 6.815 | -0.815 | 42.10 | 2.16 |
| Se18 | 1 | 0.300 0.180 0.542 | 6 | 6.815 | -0.815 | 42.17 | 2.16 |
| Se19 | 1 | 0.623 0.969 0.676 | 6 | 6.585 | -0.585 | 35.12 | 2.03 |
| Se20 | 1 | 0.041 0.389 0.924 | 6 | 6.570 | -0.570 | 45.70 | 2.22 |
| Se21 | 1 | 0.439 0.601 0.424 | 6 | 6.587 | -0.587 | 30.81 | 1.94 |
| Se22 | 1 | 0.412 0.587 0.177 | 6 | 6.628 | -0.628 | 37.04 | 2.07 |
| Se23 | 1 | 0.044 0.387 0.672 | 6 | 6.566 | -0.566 | 41.58 | 2.15 |
| Se24 | 1 | 0.619 0.972 0.924 | 6 | 6.605 | -0.605 | 44.81 | 2.20 |
| Se25 | 1 | 0.826 0.712 0.798 | 6 | 6.836 | -0.836 | 43.27 | 2.18 |
| Se26 | 1 | 0.826 0.712 0.050 | 6 | 6.836 | -0.836 | 43.22 | 2.18 |
| Se27 | 1 | 0.183 0.560 0.053 | 6 | 6.790 | -0.790 | 48.05 | 2.26 |
| Se28 | 1 | 0.171 0.576 0.306 | 6 | 6.821 | -0.821 | 38.57 | 2.10 |
| Se29 | 1 | 0.551 0.279 0.795 | 6 | 6.786 | -0.786 | 49.63 | 2.28 |
| Se30 | 1 | 0.551 0.279 0.053 | 6 | 6.786 | -0.786 | 49.59 | 2.28 |
| Se31 | 1 | 0.721 0.490 0.801 | 6 | 6.841 | -0.841 | 44.58 | 2.20 |
| Se32 | 1 | 0.721 0.490 0.048 | 6 | 6.841 | -0.841 | 44.57 | 2.20 |
| Se33 | 1 | 0.455 0.824 0.049 | 6 | 6.864 | -0.864 | 49.83 | 2.28 |
| Se34 | 1 | 0.461 0.822 0.300 | 6 | 6.859 | -0.859 | 38.03 | 2.09 |
| Se35 | 1 | 0.298 0.185 0.794 | 6 | 6.788 | -0.788 | 45.39 | 2.21 |
| Se36 | 1 | 0.298 0.184 0.054 | 6 | 6.788 | -0.788 | 45.55 | 2.22 |
| Cl1 | 1 | 0.908 0.199 0.423 | 7 | 7.891 | -0.891 | 41.66 | 2.15 |
| Cl2 | 1 | 0.151 0.881 0.423 | 7 | 7.812 | -0.812 | 43.43 | 2.18 |
| Cl3 | 1 | 0.874 0.980 0.548 | 7 | 7.789 | -0.789 | 52.59 | 2.32 |
| Cl4 | 1 | 0.874 0.979 0.299 | 7 | 7.791 | -0.791 | 52.67 | 2.33 |

For an error bar the charges were found again in r²SCAN with lighter settings: 500 eV, a 1×1×1 mesh, a grid of 180×180×216 points and no rVV10.

```
* Integrated atomic properties
# Integrable properties 1 to 4
# Id   cp   ncp   Name  Z   mult     Volume            Pop             Lap          electrons
  1    1    1      Li   3   --   4.09490084E+01  2.08785216E+00 -2.28965311E-01  2.08827214E+00
  2    2    2      Li   3   --   2.65661462E+01  2.09377288E+00 -1.46091539E-01  2.09355990E+00
  3    3    3      Li   3   --   2.96440035E+01  2.10052460E+00  6.24176161E-02  2.10121810E+00
  4    4    4      Li   3   --   4.05412859E+01  2.08900870E+00 -8.70811903E-02  2.08873864E+00
  5    5    5      Cl   17  --   2.80384710E+02  1.75849607E+01  6.72562250E-01  7.89048088E+00
  6    6    6      Cl   17  --   2.92403231E+02  1.73037004E+01  3.60161415E-02  7.81249327E+00
  7    7    7      Cl   17  --   3.54184002E+02  1.73463754E+01  7.67804702E-01  7.78864786E+00
  8    8    8      Cl   17  --   3.54699051E+02  1.72881161E+01  1.40527455E+00  7.79038414E+00
  9    9    9      Ge   32  --   1.04276810E+02  3.17797019E+01  2.50999153E+00  1.30551943E+01
  10   10   10     Ge   32  --   1.04252663E+02  3.29102179E+01  3.84409042E+00  1.30549254E+01
  11   11   11     Ge   32  --   1.07441320E+02  3.02841963E+01 -3.40963149E+00  1.30230165E+01
  12   12   12     Ge   32  --   1.07410402E+02  2.96603096E+01  2.70876314E+00  1.30229477E+01
  13   13   13     Ge   32  --   1.09487501E+02  3.00539547E+01 -1.19058804E+01  1.30203040E+01
  14   14   14     Ge   32  --   1.07424368E+02  2.94900325E+01  2.91574067E-01  1.30148696E+01
  15   15   15     Ge   32  --   1.08155191E+02  2.97870196E+01 -3.04993883E+00  1.30291225E+01
  16   16   16     Ge   32  --   1.08157611E+02  2.95173419E+01 -4.92690072E+00  1.30290595E+01
  17   17   17     Ge   32  --   1.07606646E+02  3.45742014E+01 -1.14782446E+01  1.30196485E+01
  18   18   18     Ge   32  --   1.07632203E+02  2.99329364E+01 -5.07858460E+00  1.30195442E+01
  19   19   19     Ge   32  --   1.07384273E+02  2.97630788E+01 -2.31637985E+00  1.30142531E+01
  20   20   20     Ge   32  --   1.09493952E+02  3.38994194E+01 -2.21437580E+01  1.30204182E+01
  21   21   21     Se   34  --   2.36336059E+02  3.32237899E+01 -5.94251334E-01  6.58451633E+00
  22   22   22     Se   34  --   2.15620968E+02  3.34155538E+01 -8.26512593E-01  6.47879139E+00
  23   23   23     Se   34  --   2.63543939E+02  3.31196913E+01 -5.82649202E-03  6.60813324E+00
  24   24   24     Se   34  --   2.50265513E+02  3.53508149E+01  1.04964374E+00  6.62892611E+00
  25   25   25     Se   34  --   2.79684316E+02  3.56354656E+01 -1.99690340E+00  6.56523960E+00
  26   26   26     Se   34  --   2.07046730E+02  3.40355320E+01 -1.65312016E+00  6.71069113E+00
  27   27   27     Se   34  --   2.06873497E+02  3.41770504E+01 -5.01790425E+00  6.93394430E+00
  28   28   28     Se   34  --   2.07116190E+02  3.37409775E+01 -3.23246468E+00  6.93414425E+00
  29   29   29     Se   34  --   2.60794493E+02  3.35141422E+01 -1.41933650E+00  6.82096854E+00
  30   30   30     Se   34  --   3.22694450E+02  4.02540058E+01  1.28376519E+01  6.79103654E+00
  31   31   31     Se   34  --   2.55107609E+02  3.33538666E+01  1.80953983E+00  6.88829581E+00
  32   32   32     Se   34  --   2.55502118E+02  3.37833457E+01 -6.66579943E-01  6.88308767E+00
  33   33   33     Se   34  --   2.38841698E+02  3.36447272E+01  3.47522311E+00  6.84375001E+00
  34   34   34     Se   34  --   2.40054761E+02  3.32882548E+01  3.15469185E+00  6.84449374E+00
  35   35   35     Se   34  --   2.57396916E+02  3.38813476E+01  4.64907943E+00  6.85923458E+00
  36   36   36     Se   34  --   3.34855019E+02  3.39924190E+01  5.03181521E+00  6.86315516E+00
  37   37   37     Se   34  --   2.83679621E+02  3.39106137E+01 -9.57067294E-01  6.81638023E+00
  38   38   38     Se   34  --   2.84146463E+02  3.38984243E+01  7.94944930E-01  6.81592905E+00
  39   39   39     Se   34  --   2.36953924E+02  3.35975634E+01  4.60775941E-01  6.58399892E+00
  40   40   40     Se   34  --   3.05679093E+02  3.31457772E+01  3.10883966E+00  6.56854806E+00
  41   41   41     Se   34  --   2.07897484E+02  3.42961870E+01 -6.68495912E+00  6.58602390E+00
  42   42   42     Se   34  --   2.49864964E+02  3.39859661E+01  8.98990579E-01  6.62833603E+00
  43   43   43     Se   34  --   2.80175700E+02  3.46933766E+01 -6.28373600E-01  6.56508702E+00
  44   44   44     Se   34  --   3.03049302E+02  3.32222352E+01 -3.97026739E-01  6.60456631E+00
  45   45   45     Se   34  --   2.90939659E+02  3.34781646E+01 -1.08057701E+01  6.83732427E+00
  46   46   46     Se   34  --   2.90742554E+02  3.55972479E+01 -3.76178884E-02  6.83731563E+00
  47   47   47     Se   34  --   3.22391113E+02  3.40380308E+01  1.01373913E+00  6.79120487E+00
  48   48   48     Se   34  --   2.60043916E+02  3.36161580E+01 -3.12522864E+00  6.82107716E+00
  49   49   49     Se   34  --   3.33214585E+02  3.40799985E+01  9.74096499E-01  6.78594852E+00
  50   50   50     Se   34  --   3.33379009E+02  3.33312528E+01  7.65590161E+00  6.78609056E+00
  51   51   51     Se   34  --   2.99879236E+02  4.04214164E+01  1.71294040E+01  6.83910148E+00
  52   52   52     Se   34  --   2.99716165E+02  3.39361768E+01  1.79896877E+01  6.83917071E+00
  53   53   53     Se   34  --   3.34702715E+02  3.34525080E+01  1.09809792E+01  6.86343406E+00
  54   54   54     Se   34  --   2.56417089E+02  4.79409994E+01  5.56085990E+00  6.85921009E+00
  55   55   55     Se   34  --   3.04388870E+02  3.33361685E+01  9.97770849E-02  6.78980765E+00
  56   56   56     Se   34  --   3.04558515E+02  3.36302334E+01 -4.44902199E-01  6.79012813E+00
  57   57   57     Y    39  --   1.04024120E+02  3.70490025E+01 -7.23629236E-01  9.06415581E+00
  58   58   58     Y    39  --   1.03329875E+02  3.54972640E+01 -3.20612449E-02  9.06395218E+00
  59   59   59     Y    39  --   1.04002920E+02  3.57070508E+01  4.39042338E-01  9.06429294E+00
  60   60   60     Y    39  --   1.04487443E+02  3.54992765E+01 -4.23017649E-01  9.06407342E+00
  61   61   61     La   57  --   1.46544909E+02  5.35631225E+01 -2.79978922E+00  9.16529444E+00
  62   62   62     La   57  --   1.43149651E+02  5.22375720E+01 -4.91894097E-01  9.00130037E+00
  63   63   63     La   57  --   1.46456298E+02  5.24343597E+01  7.43981276E-01  9.16542738E+00
  64   64   64     La   57  --   1.44156251E+02  5.26178876E+01 -3.66352339E+00  9.18716734E+00
  65    --   --    ??   --  --   4.36660696E+00  6.36575757E-05 -1.38635200E-04  5.98953751E-05
  66    --   --    ??   --  --   3.67950944E+00  4.86194964E-05 -2.44203906E-05  4.54608274E-05
  67    --   --    ??   --  --   5.56352266E+00  2.19760003E-05  7.55475456E-05  1.56916046E-05
  68    --   --    ??   --  --   5.04859265E+00  2.00045488E-05 -3.68918432E-06  1.43421738E-05
  69    --   --    ??   --  --   5.84045518E+00  1.31897680E-05  5.52743134E-02  5.50597740E-06
  70    --   --    ??   --  --   5.55653821E+00  1.24744854E-05 -1.58399793E-02  5.18408100E-06
  71    --   --    ??   --  --   8.82039454E+00  1.23510459E-05  2.84051117E-03 -1.09135191E-06
  72    --   --    ??   --  --   2.90042720E+00  4.87638932E-06  1.59461168E-05  6.89300282E-07
  73    --   --    ??   --  --   5.88733979E+00  7.88440761E-06 -2.01587252E-03 -1.16081573E-06
  74    --   --    ??   --  --   5.58794170E+00  8.75108297E-06 -3.57799063E-05  5.57559050E-07
  75    --   --    ??   --  --   1.81423707E+00  3.27198994E-06 -2.09646611E-01  8.51181020E-07
  76    --   --    ??   --  --   1.71345890E-01  3.94637215E-07  2.01335761E-04  1.80128070E-07
  77    --   --    ??   --  --   1.84437054E+00  3.33880439E-06 -5.93404175E-01  8.72657802E-07
  78    --   --    ??   --  --   1.23429215E-01  3.38738146E-07  2.81375926E-04  1.85637481E-07
  79    --   --    ??   --  --   3.24136279E-01  2.73813062E-07  2.00793564E-03 -1.94400812E-07
  80    --   --    ??   --  --   3.25106432E-01  2.76303513E-07  7.58086605E-04 -1.91846650E-07
  81    --   --    ??   --  --   2.43410146E-02  1.12337794E-08  1.71117190E-03 -2.82516099E-08
------------------------------------------------------------------------------------------------
  Sum                            1.35756784E+04  2.05017196E+03 -1.52775921E-11  5.12000000E+02
```

critic2 took 45.4 s, reading the grids included, with 16 threads (AMD EPYC).

Then they were found with those settings in the hybrid HSE06.

```
       N       E                     dE             d eps       ncg     rms          rms(c)
DAV:   1    -0.367686017107E+03   -0.36769E+03   -0.11208E+01  1024   0.197E+01    0.379E+00
DAV:   2    -0.367868679676E+03   -0.18266E+00   -0.14610E+00  1200   0.699E+00    0.294E+00
DAV:   3    -0.367859639788E+03    0.90399E-02   -0.10129E-01   960   0.111E+00    0.239E+00
DAV:   4    -0.367852470022E+03    0.71698E-02   -0.41736E-02  1184   0.972E-01    0.195E+00
DAV:   5    -0.367848095730E+03    0.43743E-02   -0.49478E-03   640   0.310E-01    0.144E+00
DAV:   6    -0.367846233984E+03    0.18617E-02   -0.73831E-03   672   0.376E-01    0.116E+00
DAV:   7    -0.367845233470E+03    0.10005E-02   -0.87751E-04   448   0.354E-01    0.870E-01
DAV:   8    -0.367844658055E+03    0.57542E-03   -0.10759E-03   448   0.375E-01    0.658E-01
DAV:   9    -0.367844381802E+03    0.27625E-03   -0.11003E-03   448   0.444E-01    0.497E-01
DAV:  10    -0.367844287988E+03    0.93814E-04   -0.12450E-03   448   0.432E-01    0.379E-01
DAV:  11    -0.367844351054E+03   -0.63066E-04   -0.17475E-03   480   0.482E-01    0.313E-01
DAV:  12    -0.367844426642E+03   -0.75587E-04   -0.11386E-03   448   0.433E-01    0.240E-01
DAV:  13    -0.367844517282E+03   -0.90640E-04   -0.10744E-03   448   0.458E-01    0.187E-01
DAV:  14    -0.367844611895E+03   -0.94614E-04   -0.98986E-04   448   0.408E-01
   1 F= -.36784461E+03 E0= -.36784461E+03  d E =-.105438E-30
```

```
* Integrated atomic properties
# Integrable properties 1 to 4
# Id   cp   ncp   Name  Z   mult     Volume            Pop             Lap          electrons
  1    1    1      Li   3   --   4.23261940E+01  2.09442401E+00 -3.38826641E-01  2.09445145E+00
  2    2    2      Li   3   --   2.69354547E+01  2.10052870E+00 -1.72662345E-01  2.10003355E+00
  3    3    3      Li   3   --   3.00839369E+01  2.10883589E+00  1.10443168E-01  2.10924343E+00
  4    4    4      Li   3   --   4.18685259E+01  2.09556786E+00 -1.44545486E-01  2.09491155E+00
  5    5    5      Cl   17  --   2.78499278E+02  1.75826488E+01  4.57849651E-01  7.88694720E+00
  6    6    6      Cl   17  --   2.91105535E+02  1.73073036E+01 -6.47757338E-02  7.81524541E+00
  7    7    7      Cl   17  --   3.53171464E+02  1.73536413E+01  2.66358271E-01  7.79498484E+00
  8    8    8      Cl   17  --   3.54449314E+02  1.72951436E+01  7.12156413E-01  7.79647160E+00
  9    9    9      Ge   32  --   1.02902423E+02  3.17344182E+01  2.54489470E+00  1.30102899E+01
  10   10   10     Ge   32  --   1.02880086E+02  3.28649404E+01  3.89981260E+00  1.30100592E+01
  11   11   11     Ge   32  --   1.05988758E+02  3.02387175E+01 -3.59013177E+00  1.29778518E+01
  12   12   12     Ge   32  --   1.05961201E+02  2.96148807E+01  1.37609857E-01  1.29778645E+01
  13   13   13     Ge   32  --   1.07900567E+02  3.00085466E+01 -1.26753561E+01  1.29753563E+01
  14   14   14     Ge   32  --   1.05964252E+02  2.94452824E+01  1.28886761E-01  1.29705024E+01
  15   15   15     Ge   32  --   1.06708251E+02  2.97415984E+01 -3.06161963E+00  1.29840871E+01
  16   16   16     Ge   32  --   1.06711594E+02  2.94719105E+01 -5.49692871E+00  1.29840370E+01
  17   17   17     Ge   32  --   1.06158069E+02  3.45295219E+01 -1.15534201E+01  1.29754978E+01
  18   18   18     Ge   32  --   1.06186144E+02  2.98884482E+01 -5.03276873E+00  1.29754914E+01
  19   19   19     Ge   32  --   1.05924911E+02  2.97183152E+01 -2.55034561E+00  1.29698409E+01
  20   20   20     Ge   32  --   1.07904694E+02  3.38538464E+01 -2.18666685E+01  1.29753811E+01
  21   21   21     Se   34  --   2.37041920E+02  3.32507070E+01 -4.20591147E-01  6.61137514E+00
  22   22   22     Se   34  --   2.16298892E+02  3.34397815E+01 -8.08245778E-01  6.50283729E+00
  23   23   23     Se   34  --   2.64245483E+02  3.31478641E+01  4.91201823E-01  6.63623814E+00
  24   24   24     Se   34  --   2.51191207E+02  3.53792300E+01  1.17262307E+00  6.65719897E+00
  25   25   25     Se   34  --   2.81057234E+02  3.56635012E+01 -2.06306491E+00  6.59311521E+00
  26   26   26     Se   34  --   2.07898824E+02  3.40627609E+01 -2.01547695E+00  6.73766110E+00
  27   27   27     Se   34  --   2.07271542E+02  3.41947697E+01 -4.85137989E+00  6.95134665E+00
  28   28   28     Se   34  --   2.07507190E+02  3.37586422E+01 -3.16837110E+00  6.95148860E+00
  29   29   29     Se   34  --   2.61161799E+02  3.35317754E+01 -1.36553042E+00  6.83824614E+00
  30   30   30     Se   34  --   3.24350431E+02  4.02719736E+01  1.29340868E+01  6.80890614E+00
  31   31   31     Se   34  --   2.55203686E+02  3.33635195E+01  1.17522797E+00  6.89766879E+00
  32   32   32     Se   34  --   2.55611554E+02  3.37930941E+01 -5.74876495E-01  6.89253849E+00
  33   33   33     Se   34  --   2.39197312E+02  3.36595511E+01  3.63201896E+00  6.85834832E+00
  34   34   34     Se   34  --   2.40415557E+02  3.33030785E+01  3.60895870E+00  6.85909390E+00
  35   35   35     Se   34  --   2.57670400E+02  3.38960740E+01  4.65387595E+00  6.87374631E+00
  36   36   36     Se   34  --   3.36186411E+02  3.40071244E+01  5.08885793E+00  6.87786626E+00
  37   37   37     Se   34  --   2.83814554E+02  3.39234630E+01 -1.93764586E-01  6.82893028E+00
  38   38   38     Se   34  --   2.84289691E+02  3.39112582E+01  9.06576896E-01  6.82847663E+00
  39   39   39     Se   34  --   2.37652580E+02  3.36244760E+01  5.14175378E-01  6.61081987E+00
  40   40   40     Se   34  --   3.07224712E+02  3.31731431E+01  3.08084586E+00  6.59599883E+00
  41   41   41     Se   34  --   2.08731804E+02  3.43227595E+01 -5.82584854E+00  6.61242561E+00
  42   42   42     Se   34  --   2.50800947E+02  3.40143633E+01  9.83255412E-01  6.65659973E+00
  43   43   43     Se   34  --   2.81555531E+02  3.47214294E+01 -5.91095905E-01  6.59301307E+00
  44   44   44     Se   34  --   3.04378872E+02  3.32496692E+01 -3.74889747E-01  6.63207579E+00
  45   45   45     Se   34  --   2.91992836E+02  3.34922506E+01 -1.03004643E+01  6.85137192E+00
  46   46   46     Se   34  --   2.91795373E+02  3.56113004E+01  2.89279229E-01  6.85133781E+00
  47   47   47     Se   34  --   3.24064570E+02  3.40560485E+01  9.44064902E-01  6.80907591E+00
  48   48   48     Se   34  --   2.60413894E+02  3.36338348E+01 -3.10677839E+00  6.83840121E+00
  49   49   49     Se   34  --   3.34648454E+02  3.40971162E+01  8.29506607E-01  6.80310394E+00
  50   50   50     Se   34  --   3.34816574E+02  3.33483608E+01  7.55889525E+00  6.80326353E+00
  51   51   51     Se   34  --   3.00520544E+02  4.04359109E+01  1.80113050E+01  6.85365909E+00
  52   52   52     Se   34  --   3.00397971E+02  3.39507258E+01  1.79870728E+01  6.85374487E+00
  53   53   53     Se   34  --   3.36070754E+02  3.34671986E+01  1.16084003E+01  6.87813257E+00
  54   54   54     Se   34  --   2.56676556E+02  4.79555950E+01  7.34886690E+00  6.87367695E+00
  55   55   55     Se   34  --   3.04820617E+02  3.33527841E+01  1.78687773E-01  6.80637289E+00
  56   56   56     Se   34  --   3.05030820E+02  3.36468522E+01 -2.50573824E-01  6.80669687E+00
  57   57   57     Y    39  --   1.03670829E+02  3.70327844E+01 -1.28477613E+00  9.04845753E+00
  58   58   58     Y    39  --   1.02931090E+02  3.54799270E+01  2.78322201E-01  9.04715489E+00
  59   59   59     Y    39  --   1.03651141E+02  3.56908861E+01  1.90308502E-01  9.04864199E+00
  60   60   60     Y    39  --   1.04130434E+02  3.54834074E+01 -6.52576338E-01  9.04877653E+00
  61   61   61     La   57  --   1.45692946E+02  5.35321394E+01 -2.86583587E+00  9.13493272E+00
  62   62   62     La   57  --   1.42182165E+02  5.22013058E+01 -5.97356301E-01  8.96543440E+00
  63   63   63     La   57  --   1.45607139E+02  5.24033223E+01  7.98750927E-01  9.13510248E+00
  64   64   64     La   57  --   1.43287175E+02  5.25877927E+01 -3.89171464E+00  9.15789415E+00
  65    --   --    ??   --  --   4.30824271E+00  6.48867241E-05 -1.15254937E-04  6.02488406E-05
  66    --   --    ??   --  --   3.53997928E+00  4.79344250E-05 -2.09738103E-05  4.41913896E-05
  67    --   --    ??   --  --   5.36153893E+00  2.26998659E-05 -1.15850888E-03  1.99790985E-05
  68    --   --    ??   --  --   4.83803861E+00  2.05012628E-05 -7.61841941E-04  1.80755777E-05
  69    --   --    ??   --  --   5.66681569E+00  1.31034867E-05 -4.03244248E-02  1.20877428E-05
  70    --   --    ??   --  --   5.28843069E+00  1.23050111E-05 -6.74011447E-01  1.14225958E-05
  71    --   --    ??   --  --   8.63097240E+00  1.33846940E-05 -3.44051645E-03  1.36994143E-05
  72    --   --    ??   --  --   5.73991970E+00  8.53055213E-06 -2.35526620E-02  8.83253677E-06
  73    --   --    ??   --  --   2.85973984E+00  5.22625242E-06  7.78599908E-06  5.08659744E-06
  74    --   --    ??   --  --   5.48829072E+00  9.41452144E-06 -2.63243577E-05  9.33853941E-06
  75    --   --    ??   --  --   4.66350281E-01  6.55487645E-07 -2.20484496E-04  5.50923603E-07
  76    --   --    ??   --  --   3.61293590E-01  4.14482682E-07 -2.82868545E-02  3.20077419E-07
  77    --   --    ??   --  --   3.38113315E-01  4.29158234E-07 -4.55921263E-06  3.71484296E-07
------------------------------------------------------------------------------------------------
  Sum                            1.35756784E+04  2.05017229E+03 -5.34071341E-11  5.12000000E+02
```

The error bar is the root of the sum of the squares of the two changes in each element's mean. It covers the settings and the choice between these two functionals, and not the choice of how to divide space.

| Element | First run (e) | Lighter settings (e) | HSE06 (e) | ± |
| --- | --- | --- | --- | --- |
| Li | +0.907 | +0.907 | +0.900 | 0.007 |
| La | +1.867 | +1.870 | +1.902 | 0.032 |
| Y | +1.934 | +1.936 | +1.952 | 0.016 |
| Ge | +0.975 | +0.973 | +1.018 | 0.045 |
| Se | -0.757 | -0.757 | -0.776 | 0.019 |
| Cl | -0.821 | -0.821 | -0.823 | 0.003 |

Hirshfeld's rule divides space otherwise. It shares the density at each point among the atoms in proportion to their free, neutral densities, and usually gives smaller charges. Here it was applied to the smooth valence density of the first run.

```
* Integrated atomic properties
# Integrable properties 1 to 4
# Id   cp   ncp   Name  Z   mult     Volume            Pop             Lap          electrons
  1    1    1      Li   3   --   3.90106760E+02  2.74432056E+00  1.29259700E+00  2.73023236E+00
  2    2    2      Li   3   --   1.24841223E+02  2.90589207E+00  1.59404593E+00  2.88347548E+00
  3    3    3      Li   3   --   1.09572583E+02  2.91277422E+00  1.34723320E+00  2.88346532E+00
  4    4    4      Li   3   --   3.88774292E+02  2.74585957E+00  1.29399390E+00  2.73184984E+00
  5    5    5      Cl   17  --   1.73359813E+02  1.77572048E+01 -1.24467078E+00  7.27228923E+00
  6    6    6      Cl   17  --   1.80177986E+02  1.69389574E+01 -1.34814514E+00  7.19244560E+00
  7    7    7      Cl   17  --   2.00063711E+02  1.69925085E+01 -1.34072625E+00  7.18892791E+00
  8    8    8      Cl   17  --   1.99827456E+02  1.68853893E+01 -1.33998102E+00  7.18899547E+00
  9    9    9      Ge   32  --   1.45806927E+02  3.21154887E+01  6.28416435E-01  1.36997989E+01
  10   10   10     Ge   32  --   1.45699792E+02  3.17027037E+01  6.61670718E-01  1.36995006E+01
  11   11   11     Ge   32  --   1.55783240E+02  3.22391124E+01  6.62810905E-01  1.36864301E+01
  12   12   12     Ge   32  --   1.55629597E+02  3.09943421E+01  6.67581923E-01  1.36865994E+01
  13   13   13     Ge   32  --   1.80287548E+02  3.06384986E+01  6.75050143E-01  1.36835481E+01
  14   14   14     Ge   32  --   1.54718900E+02  3.06473906E+01  6.71772220E-01  1.36810355E+01
  15   15   15     Ge   32  --   1.74643455E+02  3.38628554E+01  6.54617030E-01  1.36886649E+01
  16   16   16     Ge   32  --   1.74849868E+02  3.10543967E+01  6.88419719E-01  1.36886963E+01
  17   17   17     Ge   32  --   1.76301567E+02  3.11825185E+01  6.91107151E-01  1.36899762E+01
  18   18   18     Ge   32  --   1.76576527E+02  3.05172184E+01  6.93318999E-01  1.36899232E+01
  19   19   19     Ge   32  --   1.54480974E+02  3.14997810E+01  6.44481174E-01  1.36804159E+01
  20   20   20     Ge   32  --   1.80061255E+02  3.18291032E+01  6.50637797E-01  1.36835456E+01
  21   21   21     Se   34  --   2.08093295E+02  3.33719605E+01 -6.78416902E-01  6.08181026E+00
  22   22   22     Se   34  --   1.89260711E+02  3.28870388E+01 -5.07268884E-01  6.08032704E+00
  23   23   23     Se   34  --   2.29414438E+02  3.31613106E+01 -7.49348620E-01  6.08442310E+00
  24   24   24     Se   34  --   2.08718074E+02  3.64609644E+01 -8.02439848E-01  6.08877844E+00
  25   25   25     Se   34  --   2.23910783E+02  3.32166107E+01 -6.82519632E-01  6.08195256E+00
  26   26   26     Se   34  --   1.65652532E+02  3.27394940E+01 -9.37811569E-01  6.08712768E+00
  27   27   27     Se   34  --   1.63819920E+02  4.72786156E+01 -1.31669803E+00  6.19197462E+00
  28   28   28     Se   34  --   1.63984516E+02  3.89219323E+01 -1.21461719E+00  6.19210295E+00
  29   29   29     Se   34  --   1.98211183E+02  3.41498263E+01 -9.95531004E-01  6.20220606E+00
  30   30   30     Se   34  --   2.53637280E+02  3.32555413E+01 -9.07371187E-01  6.20447294E+00
  31   31   31     Se   34  --   1.93856216E+02  3.30678238E+01 -1.02298666E+00  6.21550964E+00
  32   32   32     Se   34  --   1.94498006E+02  3.33204773E+01 -1.02282633E+00  6.21445448E+00
  33   33   33     Se   34  --   1.90737870E+02  3.32227000E+01 -9.21693065E-01  6.20323712E+00
  34   34   34     Se   34  --   1.91447743E+02  3.51378807E+01 -9.44700546E-01  6.20354288E+00
  35   35   35     Se   34  --   2.00967512E+02  3.28811605E+01 -9.22913250E-01  6.20970561E+00
  36   36   36     Se   34  --   2.59134622E+02  3.40408180E+01 -9.31469928E-01  6.21233328E+00
  37   37   37     Se   34  --   2.07491535E+02  3.31475377E+01 -8.82035480E-01  6.22869368E+00
  38   38   38     Se   34  --   2.07739754E+02  3.57894882E+01 -9.02505122E-01  6.22869980E+00
  39   39   39     Se   34  --   2.08663021E+02  3.44400216E+01 -6.85822789E-01  6.08180402E+00
  40   40   40     Se   34  --   2.67539833E+02  3.38395675E+01 -6.78175701E-01  6.08970753E+00
  41   41   41     Se   34  --   1.79650239E+02  3.29615428E+01 -6.72457521E-01  6.08651574E+00
  42   42   42     Se   34  --   2.08521806E+02  3.33312027E+01 -7.74382683E-01  6.08871632E+00
  43   43   43     Se   34  --   2.24559331E+02  3.31549025E+01 -6.85914096E-01  6.08212338E+00
  44   44   44     Se   34  --   2.58524134E+02  3.29935306E+01 -7.08573787E-01  6.08914848E+00
  45   45   45     Se   34  --   2.31148209E+02  3.29490781E+01 -9.11676285E-01  6.20557437E+00
  46   46   46     Se   34  --   2.30933243E+02  3.40007417E+01 -9.14702668E-01  6.20552730E+00
  47   47   47     Se   34  --   2.53241787E+02  3.27969999E+01 -8.94613508E-01  6.20446405E+00
  48   48   48     Se   34  --   1.97811279E+02  3.34696113E+01 -9.91498598E-01  6.20216284E+00
  49   49   49     Se   34  --   2.59603632E+02  3.32158923E+01 -9.18423818E-01  6.19951859E+00
  50   50   50     Se   34  --   2.59115401E+02  3.31230247E+01 -9.13715517E-01  6.19957843E+00
  51   51   51     Se   34  --   2.35846862E+02  3.37530825E+01 -9.24901532E-01  6.21145434E+00
  52   52   52     Se   34  --   2.35537737E+02  3.30676088E+01 -9.19023380E-01  6.21152754E+00
  53   53   53     Se   34  --   2.58595872E+02  3.30880924E+01 -9.21823495E-01  6.21246944E+00
  54   54   54     Se   34  --   2.00351000E+02  3.38486325E+01 -9.34165568E-01  6.20974868E+00
  55   55   55     Se   34  --   2.34483601E+02  3.35675220E+01 -9.23648104E-01  6.20807184E+00
  56   56   56     Se   34  --   2.34182404E+02  3.61377143E+01 -9.47513952E-01  6.20819499E+00
  57   57   57     Y    39  --   2.13171815E+02  3.79174128E+01  2.71107983E+00  1.06812183E+01
  58   58   58     Y    39  --   1.97644055E+02  3.74548861E+01  2.75158220E+00  1.06895504E+01
  59   59   59     Y    39  --   2.12998183E+02  3.76169942E+01  2.72814939E+00  1.06813264E+01
  60   60   60     Y    39  --   2.26466904E+02  3.72796871E+01  2.68137375E+00  1.06852123E+01
  61   61   61     La   57  --   2.71867771E+02  5.51163346E+01  3.00828133E+00  1.07547114E+01
  62   62   62     La   57  --   3.24493692E+02  5.47713981E+01  3.53729451E+00  1.06332587E+01
  63   63   63     La   57  --   2.71436196E+02  5.56287062E+01  3.00480216E+00  1.07548437E+01
  64   64   64     La   57  --   2.87150924E+02  5.49130780E+01  2.99739202E+00  1.07824021E+01
------------------------------------------------------------------------------------------------
  Sum                            1.35756784E+04  2.05865476E+03  1.00002717E-09  5.11999999E+02
```

critic2 took 72.1 s, reading the grids included, with 16 threads (AMD EPYC).

| Element | Valence | Mean N | Hirshfeld charge (e) | Bader charge (e) |
| --- | --- | --- | --- | --- |
| Li | 3 | 2.807 | +0.193 | +0.907 |
| La | 11 | 10.731 | +0.269 | +1.867 |
| Y | 11 | 10.684 | +0.316 | +1.934 |
| Ge | 14 | 13.688 | +0.312 | +0.975 |
| Se | 6 | 6.167 | -0.167 | -0.757 |
| Cl | 7 | 7.211 | -0.211 | -0.821 |

The nominal charges are oxidation states that were assumed with the composition, and not calculated, so they need not be this structure's. Against them the mean Bader charges are Li +0.91 for +1 (91%), La +1.87 for +3 (62%), Y +1.93 for +3 (64%), Ge +0.97 for +4 (24%), Se -0.76 for -2 (38%) and Cl -0.82 for -1 (82%).

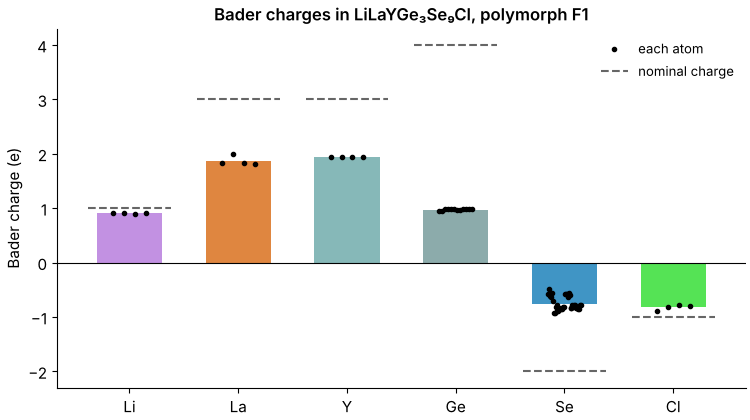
Ordering F1-1 (P1). The Bader charge of each atom (dots) and each element's mean (bars), with the assumed nominal charges (dashed).

Neighbours are pairs with no third atom in the sphere that they span, and within 1.2 times either atom's nearest distance, with each distance scaled by the two covalent radii. A contact with under a fifth of the density of the densest one between the same elements is left out, as is one whose line dips twice. Along each pair's straight line the density of all electrons was interpolated, and its least value found. That lies close to the bond critical point of an unbent bond. It is low where closed shells touch, and higher where electrons are shared. Its place divides the distance into two radii.

| Pair | Distance (Å) | In the cell | Least density (e/Å³) | First radius (Å) | Second radius (Å) |
| --- | --- | --- | --- | --- | --- |
| Ge3–Se18 | 2.290 | 1 | 0.675 | 1.08 | 1.21 |
| Ge4–Se17 | 2.290 | 1 | 0.675 | 1.08 | 1.21 |
| Ge6–Se12 | 2.300 | 1 | 0.665 | 1.08 | 1.22 |
| Ge11–Se11 | 2.301 | 1 | 0.664 | 1.08 | 1.22 |
| Ge9–Se36 | 2.311 | 1 | 0.654 | 1.09 | 1.22 |
| Ge10–Se35 | 2.311 | 1 | 0.654 | 1.09 | 1.22 |
| Ge5–Se29 | 2.312 | 1 | 0.656 | 1.09 | 1.23 |
| Ge12–Se30 | 2.312 | 1 | 0.656 | 1.09 | 1.23 |
| Ge7–Se27 | 2.314 | 1 | 0.656 | 1.09 | 1.23 |
| Ge8–Se10 | 2.314 | 1 | 0.656 | 1.09 | 1.23 |
| Ge1–Se9 | 2.315 | 1 | 0.649 | 1.09 | 1.23 |
| Ge2–Se28 | 2.316 | 1 | 0.649 | 1.09 | 1.23 |
| Ge6–Se14 | 2.325 | 1 | 0.646 | 1.07 | 1.26 |
| Ge11–Se13 | 2.325 | 1 | 0.646 | 1.07 | 1.26 |
| Ge5–Se31 | 2.332 | 1 | 0.639 | 1.07 | 1.26 |
| Ge12–Se32 | 2.332 | 1 | 0.639 | 1.07 | 1.26 |
| Ge3–Se15 | 2.333 | 1 | 0.638 | 1.10 | 1.24 |
| Ge4–Se34 | 2.333 | 1 | 0.638 | 1.10 | 1.24 |
| Ge7–Se26 | 2.339 | 1 | 0.626 | 1.08 | 1.26 |
| Ge8–Se25 | 2.339 | 1 | 0.626 | 1.08 | 1.26 |
| Ge9–Se33 | 2.339 | 1 | 0.631 | 1.08 | 1.26 |
| Ge10–Se16 | 2.339 | 1 | 0.631 | 1.08 | 1.26 |
| Ge1–Se8 | 2.372 | 1 | 0.594 | 1.09 | 1.28 |
| Ge2–Se7 | 2.372 | 1 | 0.594 | 1.09 | 1.28 |
| Ge1–Se2 | 2.411 | 1 | 0.568 | 1.11 | 1.30 |
| Ge2–Se2 | 2.411 | 1 | 0.568 | 1.11 | 1.30 |
| Ge1–Se23 | 2.423 | 1 | 0.553 | 1.11 | 1.31 |
| Ge2–Se5 | 2.423 | 1 | 0.554 | 1.11 | 1.31 |
| Ge6–Se21 | 2.441 | 1 | 0.539 | 1.12 | 1.32 |
| Ge9–Se1 | 2.441 | 1 | 0.541 | 1.12 | 1.32 |
| Ge10–Se19 | 2.441 | 1 | 0.540 | 1.12 | 1.32 |
| Ge11–Se21 | 2.441 | 1 | 0.540 | 1.12 | 1.32 |
| Ge7–Se20 | 2.453 | 1 | 0.529 | 1.13 | 1.32 |
| Ge8–Se20 | 2.453 | 1 | 0.528 | 1.13 | 1.32 |
| Ge9–Se24 | 2.454 | 1 | 0.528 | 1.13 | 1.33 |
| Ge10–Se24 | 2.454 | 1 | 0.527 | 1.13 | 1.33 |
| Ge3–Se19 | 2.456 | 1 | 0.525 | 1.13 | 1.33 |
| Ge4–Se1 | 2.457 | 1 | 0.525 | 1.13 | 1.33 |
| Ge12–Se3 | 2.459 | 1 | 0.522 | 1.13 | 1.33 |
| Ge5–Se3 | 2.460 | 1 | 0.522 | 1.13 | 1.33 |
| Ge5–Se4 | 2.462 | 1 | 0.521 | 1.11 | 1.35 |
| Ge6–Se4 | 2.462 | 1 | 0.519 | 1.11 | 1.35 |
| Ge11–Se22 | 2.462 | 1 | 0.519 | 1.11 | 1.35 |
| Ge12–Se22 | 2.462 | 1 | 0.521 | 1.13 | 1.33 |
| Ge8–Se23 | 2.471 | 1 | 0.513 | 1.14 | 1.33 |
| Ge7–Se5 | 2.472 | 1 | 0.512 | 1.14 | 1.33 |
| Ge3–Se6 | 2.478 | 1 | 0.503 | 1.12 | 1.36 |
| Ge4–Se6 | 2.478 | 1 | 0.504 | 1.12 | 1.36 |
| La2–Cl3 | 2.770 | 1 | 0.327 | 1.39 | 1.39 |
| La2–Cl4 | 2.774 | 1 | 0.324 | 1.39 | 1.39 |
| La2–Cl2 | 2.825 | 1 | 0.291 | 1.41 | 1.41 |
| Y1–Se15 | 2.876 | 1 | 0.270 | 1.32 | 1.55 |
| Y3–Se34 | 2.876 | 1 | 0.270 | 1.32 | 1.55 |
| Y3–Se33 | 2.885 | 1 | 0.265 | 1.33 | 1.56 |
| Y1–Se16 | 2.886 | 1 | 0.264 | 1.33 | 1.56 |
| Y2–Se14 | 2.891 | 1 | 0.262 | 1.33 | 1.56 |
| Y2–Se13 | 2.892 | 1 | 0.262 | 1.33 | 1.56 |
| Y4–Se16 | 2.901 | 1 | 0.256 | 1.33 | 1.57 |
| Y4–Se33 | 2.902 | 1 | 0.256 | 1.33 | 1.57 |
| Y4–Se32 | 2.913 | 1 | 0.248 | 1.34 | 1.57 |
| Y4–Se31 | 2.913 | 1 | 0.248 | 1.34 | 1.57 |
| Y1–Se31 | 2.917 | 1 | 0.247 | 1.34 | 1.58 |
| Y3–Se26 | 2.918 | 1 | 0.243 | 1.34 | 1.58 |
| Y3–Se13 | 2.918 | 1 | 0.248 | 1.34 | 1.58 |
| Y3–Se32 | 2.918 | 1 | 0.246 | 1.34 | 1.58 |
| Y1–Se25 | 2.919 | 1 | 0.243 | 1.34 | 1.58 |
| Y2–Se15 | 2.919 | 1 | 0.243 | 1.34 | 1.58 |
| Y2–Se34 | 2.919 | 1 | 0.244 | 1.34 | 1.58 |
| Y1–Se14 | 2.920 | 1 | 0.247 | 1.34 | 1.58 |
| Y4–Se25 | 2.938 | 1 | 0.234 | 1.35 | 1.59 |
| Y4–Se26 | 2.939 | 1 | 0.234 | 1.35 | 1.59 |
| Y1–Se8 | 2.944 | 1 | 0.213 | 1.35 | 1.59 |
| Y3–Se7 | 2.944 | 1 | 0.213 | 1.35 | 1.59 |
| Y2–Se7 | 2.973 | 1 | 0.218 | 1.37 | 1.61 |
| Y2–Se8 | 2.974 | 1 | 0.217 | 1.37 | 1.61 |
| Y2–Se21 | 3.166 | 1 | 0.149 | 1.42 | 1.74 |
| Y4–Se24 | 3.257 | 1 | 0.124 | 1.47 | 1.79 |
| Y1–Se19 | 3.258 | 1 | 0.124 | 1.47 | 1.79 |
| Y3–Se1 | 3.259 | 1 | 0.124 | 1.47 | 1.79 |
| Y2–Se6 | 3.603 | 1 | 0.059 | 1.59 | 2.02 |
| La1–Se18 | 3.026 | 1 | 0.257 | 1.48 | 1.54 |
| La3–Se17 | 3.026 | 1 | 0.257 | 1.48 | 1.54 |
| La3–Se11 | 3.033 | 1 | 0.249 | 1.49 | 1.55 |
| La1–Se12 | 3.035 | 1 | 0.248 | 1.49 | 1.55 |
| La4–Se10 | 3.041 | 1 | 0.252 | 1.49 | 1.55 |
| La4–Se27 | 3.041 | 1 | 0.252 | 1.49 | 1.55 |
| La4–Se30 | 3.054 | 1 | 0.247 | 1.50 | 1.56 |
| La4–Se29 | 3.054 | 1 | 0.247 | 1.50 | 1.56 |
| La3–Se28 | 3.060 | 1 | 0.226 | 1.50 | 1.56 |
| La1–Se9 | 3.062 | 1 | 0.226 | 1.50 | 1.56 |
| La4–Se35 | 3.065 | 1 | 0.237 | 1.50 | 1.56 |
| La4–Se36 | 3.066 | 1 | 0.237 | 1.50 | 1.56 |
| La3–Se27 | 3.078 | 1 | 0.236 | 1.51 | 1.57 |
| La1–Se10 | 3.079 | 1 | 0.236 | 1.51 | 1.57 |
| La1–Se29 | 3.103 | 1 | 0.226 | 1.52 | 1.58 |
| La3–Se30 | 3.103 | 1 | 0.226 | 1.52 | 1.58 |
| La3–Se36 | 3.132 | 1 | 0.210 | 1.53 | 1.60 |
| La1–Se35 | 3.133 | 1 | 0.209 | 1.54 | 1.60 |
| La2–Se7 | 3.144 | 1 | 0.194 | 1.54 | 1.60 |
| La2–Se8 | 3.145 | 1 | 0.194 | 1.54 | 1.60 |
| La2–Se28 | 3.151 | 1 | 0.194 | 1.54 | 1.61 |
| La2–Se9 | 3.154 | 1 | 0.193 | 1.55 | 1.61 |
| La3–Se5 | 3.379 | 1 | 0.131 | 1.62 | 1.76 |
| La1–Se23 | 3.381 | 1 | 0.130 | 1.62 | 1.76 |
| La1–Se4 | 3.382 | 1 | 0.127 | 1.62 | 1.76 |
| La3–Se22 | 3.383 | 1 | 0.127 | 1.62 | 1.76 |
| La4–Se20 | 3.387 | 1 | 0.129 | 1.63 | 1.76 |
| La4–Se3 | 3.414 | 1 | 0.118 | 1.64 | 1.78 |
| Li1–Cl1 | 2.271 | 1 | 0.166 | 0.77 | 1.50 |
| Li4–Cl1 | 2.272 | 1 | 0.165 | 0.77 | 1.50 |
| Li4–Cl3 | 2.315 | 1 | 0.145 | 0.79 | 1.53 |
| Li1–Cl4 | 2.318 | 1 | 0.144 | 0.79 | 1.53 |
| Li2–Cl1 | 2.344 | 1 | 0.137 | 0.80 | 1.55 |
| Li4–Cl2 | 2.362 | 1 | 0.130 | 0.80 | 1.56 |
| Li1–Cl2 | 2.371 | 1 | 0.127 | 0.81 | 1.56 |
| Li2–Cl4 | 2.616 | 1 | 0.070 | 0.86 | 1.75 |
| Li2–Cl3 | 2.645 | 1 | 0.066 | 0.87 | 1.77 |
| La2–Ge2 | 3.689 | 1 | 0.077 | 1.77 | 1.92 |
| La2–Ge1 | 3.690 | 1 | 0.077 | 1.77 | 1.92 |
| Y1–Y4 | 3.813 | 1 | 0.074 | 1.91 | 1.91 |
| Y3–Y4 | 3.813 | 1 | 0.074 | 1.91 | 1.91 |
| Y1–Y2 | 3.871 | 1 | 0.074 | 1.94 | 1.94 |
| Y2–Y3 | 3.872 | 1 | 0.074 | 1.94 | 1.94 |
| Li3–Se18 | 2.698 | 1 | 0.090 | 0.86 | 1.83 |
| Li3–Se17 | 2.702 | 1 | 0.089 | 0.86 | 1.84 |
| Li3–Se12 | 2.710 | 1 | 0.084 | 0.87 | 1.84 |
| Li3–Se11 | 2.711 | 1 | 0.084 | 0.87 | 1.84 |
| Li2–Se11 | 2.764 | 1 | 0.067 | 0.88 | 1.88 |
| Li2–Se12 | 2.805 | 1 | 0.062 | 0.90 | 1.91 |
| Li3–Se6 | 3.175 | 1 | 0.032 | 1.02 | 2.16 |
| La3–La4 | 4.037 | 1 | 0.057 | 2.02 | 2.02 |
| La1–La4 | 4.038 | 1 | 0.057 | 2.02 | 2.02 |
| Li2–La2 | 3.793 | 1 | 0.040 | 1.02 | 2.77 |
| Li3–La1 | 3.796 | 1 | 0.048 | 1.06 | 2.73 |
| Li3–La3 | 3.798 | 1 | 0.047 | 1.06 | 2.73 |

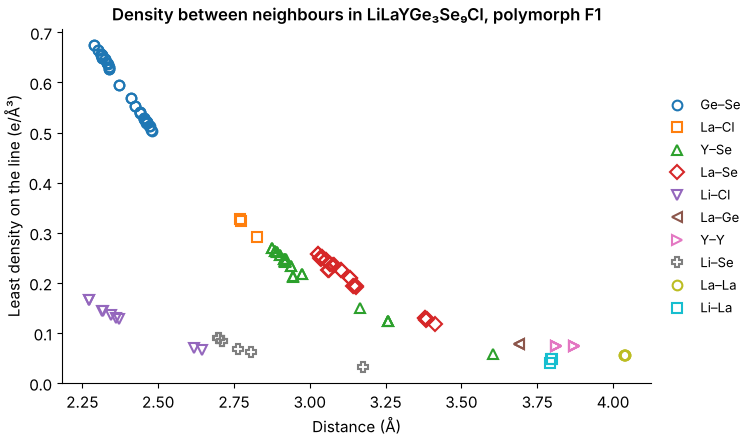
Ordering F1-1 (P1). The least electron density on the straight line between each pair of neighbours, against their distance.

This is the density in e/Å³ along the densest contact of each pair of elements, against the share of the way from the first atom to the second.

| Share | Ge–Se, 2.29 Å | La–Cl, 2.77 Å | Y–Se, 2.88 Å | La–Se, 3.03 Å | Li–Cl, 2.27 Å | La–Ge, 3.69 Å | Y–Y, 3.87 Å | Li–Se, 2.70 Å | La–La, 4.04 Å | Li–La, 3.80 Å |
| --- | --- | --- | --- | --- | --- | --- | --- | --- | --- | --- |
| 0.15 | 32.2 | 23.2 | 8.41 | 15.7 | 2.51 | 6.17 | 3.74 | 1.36 | 4.26 | 0.304 |
| 0.20 | 10.3 | 6.14 | 3.86 | 4.24 | 0.861 | 2.27 | 1.63 | 0.401 | 1.75 | 0.0794 |
| 0.25 | 3.43 | 2.7 | 2.17 | 2.12 | 0.341 | 1.14 | 0.593 | 0.146 | 0.779 | 0.0492 |
| 0.30 | 1.48 | 1.6 | 1.11 | 1.22 | 0.187 | 0.529 | 0.222 | 0.0918 | 0.319 | 0.0479 |
| 0.35 | 0.9 | 0.959 | 0.567 | 0.691 | 0.168 | 0.237 | 0.11 | 0.0963 | 0.139 | 0.0503 |
| 0.40 | 0.724 | 0.577 | 0.34 | 0.405 | 0.207 | 0.12 | 0.0812 | 0.124 | 0.0784 | 0.0525 |
| 0.45 | 0.679 | 0.385 | 0.272 | 0.282 | 0.285 | 0.0824 | 0.0749 | 0.17 | 0.0604 | 0.0541 |
| 0.50 | 0.685 | 0.327 | 0.286 | 0.258 | 0.405 | 0.0784 | 0.074 | 0.239 | 0.0567 | 0.0573 |
| 0.55 | 0.743 | 0.366 | 0.354 | 0.299 | 0.584 | 0.0926 | 0.0749 | 0.34 | 0.0608 | 0.0677 |
| 0.60 | 0.851 | 0.495 | 0.471 | 0.396 | 0.838 | 0.123 | 0.0812 | 0.487 | 0.0795 | 0.1 |
| 0.65 | 1.03 | 0.728 | 0.651 | 0.557 | 1.18 | 0.175 | 0.11 | 0.697 | 0.141 | 0.196 |
| 0.70 | 1.45 | 1.09 | 0.911 | 0.803 | 1.59 | 0.266 | 0.221 | 1 | 0.324 | 0.448 |
| 0.75 | 2.85 | 1.56 | 1.36 | 1.2 | 1.98 | 0.444 | 0.592 | 1.6 | 0.789 | 1.01 |
| 0.80 | 8.64 | 2.04 | 2.88 | 2.34 | 2.72 | 0.991 | 1.63 | 3.85 | 1.76 | 2.1 |
| 0.85 | 31.6 | 3.53 | 11.7 | 9.07 | 8.29 | 4.05 | 3.73 | 15.8 | 4.28 | 5.47 |

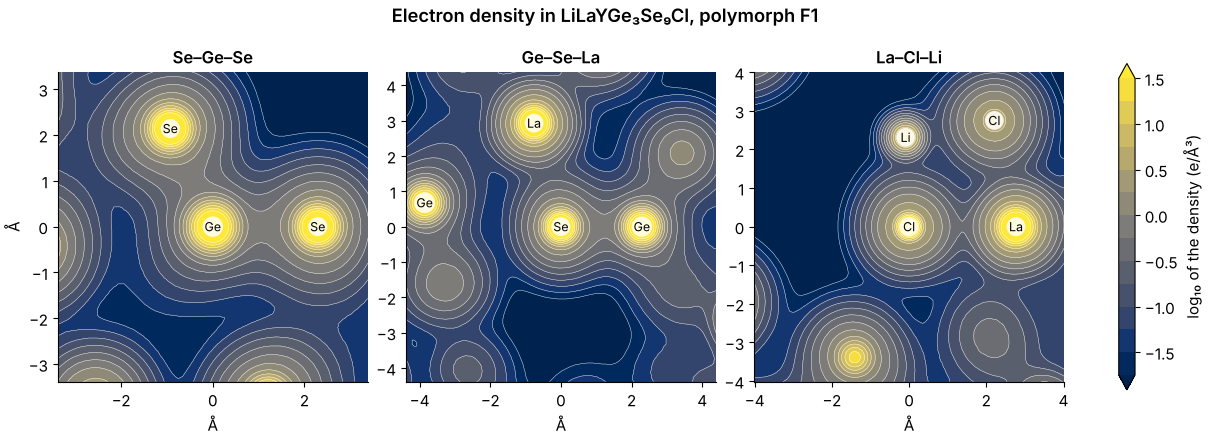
Ordering F1-1 (P1). The density of all electrons in planes through Se–Ge–Se, Ge–Se–La and La–Cl–Li, with contours a quarter of a decade apart. Atoms within 0.35 Å of a plane are labelled.

The electron localisation function, ELF, is near 1 where electrons pair, 0.5 in a uniform gas, and near 0 between closed shells. It was found from the smooth valence orbitals on a grid of 80×80×96 points, so it is only qualitative near a nucleus, and means nothing inside the cores. These are its values along the same lines.

| Share | Ge–Se | La–Cl | Y–Se | La–Se | Li–Cl | La–Ge | Y–Y | Li–Se | La–La | Li–La |
| --- | --- | --- | --- | --- | --- | --- | --- | --- | --- | --- |
| 0.25 | 0.16 | 0.88 | 0.68 | 0.88 | 0.16 | 0.86 | 0.43 | 0.03 | 0.77 | 0.02 |
| 0.30 | 0.29 | 0.87 | 0.59 | 0.85 | 0.03 | 0.69 | 0.14 | 0.02 | 0.42 | 0.06 |
| 0.35 | 0.39 | 0.78 | 0.40 | 0.70 | 0.05 | 0.31 | 0.04 | 0.10 | 0.11 | 0.09 |
| 0.40 | 0.51 | 0.53 | 0.22 | 0.41 | 0.30 | 0.08 | 0.04 | 0.47 | 0.04 | 0.09 |
| 0.45 | 0.65 | 0.27 | 0.22 | 0.24 | 0.66 | 0.04 | 0.07 | 0.77 | 0.04 | 0.08 |
| 0.50 | 0.75 | 0.22 | 0.45 | 0.31 | 0.81 | 0.06 | 0.08 | 0.85 | 0.04 | 0.06 |
| 0.55 | 0.78 | 0.40 | 0.74 | 0.57 | 0.86 | 0.11 | 0.07 | 0.88 | 0.04 | 0.04 |
| 0.60 | 0.78 | 0.67 | 0.86 | 0.79 | 0.88 | 0.19 | 0.04 | 0.90 | 0.04 | 0.06 |
| 0.65 | 0.75 | 0.82 | 0.89 | 0.88 | 0.88 | 0.29 | 0.04 | 0.90 | 0.11 | 0.22 |
| 0.70 | 0.70 | 0.86 | 0.90 | 0.90 | 0.86 | 0.33 | 0.13 | 0.90 | 0.44 | 0.59 |
| 0.75 | 0.63 | 0.86 | 0.87 | 0.89 | 0.82 | 0.29 | 0.42 | 0.87 | 0.78 | 0.83 |

| Pair | Mean ELF where the density is least |
| --- | --- |
| Ge–Se | 0.69 |
| La–Cl | 0.22 |
| Y–Se | 0.20 |
| La–Se | 0.22 |
| Li–Cl | 0.03 |
| La–Ge | 0.05 |
| Y–Y | 0.08 |
| Li–Se | 0.02 |
| La–La | 0.04 |
| Li–La | 0.03 |

Its maxima above 0.6 that lie over 0.45 Å from every nucleus mark bonding pairs, lone pairs, or the closed outer shell of an anion or a cation. One this close to a heavy atom can lie inside its core. In a void with almost no density the function is unreliable. Those over 0.5 Å beyond the nearest atom's covalent radius aren't listed. This is the highest beside each site.

| Nearest site | ELF | Fractional position | Distance (Å) | Next nearest | Its distance (Å) |
| --- | --- | --- | --- | --- | --- |
| Se5 | 0.94 | 0.988 0.362 0.177 | 0.88 | Ge2 | 2.84 |
| Se20 | 0.94 | 0.988 0.362 0.927 | 0.86 | Ge7 | 2.86 |
| Se23 | 0.94 | 0.988 0.362 0.667 | 0.89 | Ge1 | 2.79 |
| Se2 | 0.94 | 0.088 0.325 0.427 | 0.93 | Ge1 | 2.79 |
| Se21 | 0.94 | 0.362 0.612 0.427 | 0.87 | Ge6 | 2.80 |
| Se19 | 0.94 | 0.650 0.025 0.677 | 0.89 | Ge10 | 2.88 |
| Se24 | 0.94 | 0.650 0.025 0.927 | 0.90 | Ge9 | 2.90 |
| Se1 | 0.94 | 0.650 0.025 0.167 | 0.89 | Ge9 | 2.83 |
| Se3 | 0.93 | 0.400 0.662 0.927 | 0.87 | Ge12 | 2.84 |
| Se22 | 0.93 | 0.400 0.662 0.177 | 0.87 | Ge12 | 2.88 |
| Se26 | 0.93 | 0.850 0.775 0.052 | 0.95 | Ge7 | 2.75 |
| Se25 | 0.93 | 0.850 0.775 0.802 | 0.95 | Ge8 | 2.75 |
| Se4 | 0.93 | 0.400 0.662 0.667 | 0.87 | Ge6 | 2.84 |
| Se6 | 0.93 | 0.625 0.050 0.427 | 0.91 | Li2 | 2.29 |
| Se32 | 0.93 | 0.788 0.412 0.052 | 0.91 | Ge12 | 2.75 |
| Se31 | 0.93 | 0.788 0.412 0.802 | 0.90 | Ge5 | 2.75 |
| Se34 | 0.93 | 0.375 0.850 0.302 | 0.94 | Ge4 | 2.75 |
| Se15 | 0.93 | 0.375 0.850 0.552 | 0.94 | Ge3 | 2.75 |
| Se16 | 0.93 | 0.375 0.850 0.802 | 0.86 | Ge10 | 2.73 |
| Se35 | 0.93 | 0.238 0.162 0.792 | 0.90 | Ge10 | 2.69 |
| Se13 | 0.93 | 0.800 0.412 0.281 | 0.87 | Ge11 | 2.83 |
| Se33 | 0.93 | 0.375 0.850 0.052 | 0.86 | Ge9 | 2.73 |
| Se14 | 0.93 | 0.800 0.412 0.573 | 0.88 | Ge6 | 2.84 |
| Se36 | 0.93 | 0.238 0.162 0.062 | 0.90 | Ge9 | 2.69 |
| Se10 | 0.93 | 0.162 0.638 0.792 | 0.86 | Ge8 | 2.78 |
| Se27 | 0.93 | 0.162 0.638 0.052 | 0.86 | Ge7 | 2.78 |
| Se17 | 0.92 | 0.238 0.162 0.312 | 0.89 | Ge4 | 2.71 |
| Se18 | 0.92 | 0.238 0.162 0.542 | 0.89 | Ge3 | 2.71 |
| Se29 | 0.92 | 0.625 0.225 0.781 | 0.85 | Ge5 | 2.71 |
| Se30 | 0.92 | 0.625 0.225 0.062 | 0.83 | Ge12 | 2.71 |
| Se11 | 0.92 | 0.638 0.225 0.333 | 0.93 | Li2 | 1.86 |
| Se12 | 0.92 | 0.638 0.225 0.521 | 0.88 | Li2 | 1.98 |
| Se7 | 0.92 | 0.850 0.762 0.302 | 0.86 | La2 | 2.56 |
| Se8 | 0.92 | 0.850 0.762 0.542 | 0.86 | La2 | 2.51 |
| La4 | 0.91 | 0.362 0.400 0.927 | 0.80 | Se3 | 2.63 |
| Se28 | 0.91 | 0.225 0.525 0.344 | 0.87 | Ge2 | 2.67 |
| Se9 | 0.91 | 0.225 0.525 0.500 | 0.92 | Ge1 | 2.69 |
| La3 | 0.91 | 0.350 0.412 0.188 | 0.79 | Se22 | 2.60 |
| La1 | 0.91 | 0.350 0.412 0.667 | 0.79 | Se4 | 2.60 |
| La2 | 0.91 | 0.900 0.838 0.427 | 0.81 | Cl3 | 2.46 |
| Cl2 | 0.90 | 0.225 0.838 0.427 | 0.79 | Se21 | 2.81 |
| Cl4 | 0.90 | 0.838 0.975 0.260 | 0.76 | Li1 | 2.93 |
| Cl3 | 0.90 | 0.825 0.988 0.583 | 0.78 | Se19 | 2.94 |
| Cl1 | 0.90 | 0.900 0.262 0.417 | 0.74 | Se2 | 2.61 |
| Y1 | 0.77 | 0.612 0.675 0.677 | 0.62 | Se16 | 2.68 |
| Y3 | 0.77 | 0.612 0.675 0.177 | 0.63 | Se34 | 2.65 |
| Y4 | 0.76 | 0.612 0.675 0.927 | 0.64 | Se33 | 2.67 |
| Y2 | 0.76 | 0.612 0.662 0.427 | 0.60 | Se21 | 2.57 |

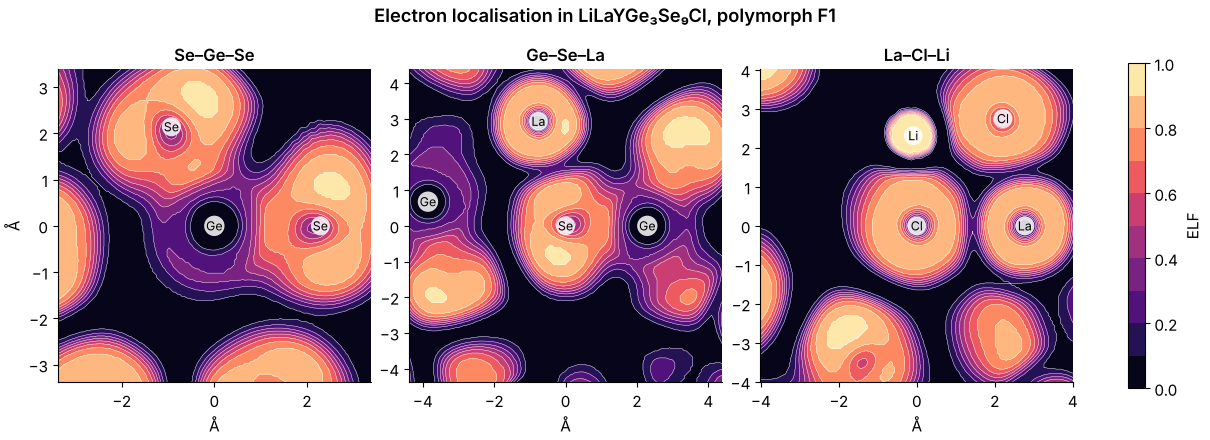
Ordering F1-1 (P1). The electron localisation function of the valence electrons in planes through Se–Ge–Se, Ge–Se–La and La–Cl–Li. Atoms within 0.35 Å of a plane are labelled, and values inside their cores mean nothing. Any specks or ragged edges where the density is low are numerical noise.

VASP averages an electron's electrostatic energy in the smooth density over a small sphere round each nucleus. Between atoms of one element, a lower energy tends to bind the core electrons more tightly. It isn't a core level, which also feels exchange and correlation, and the true shape of the atom's own shells inside its sphere. So calculated core levels can split by more or less. These are VASP's values in eV, with the atoms in order of atomic number.

```
 average (electrostatic) potential at core
       1 -44.4554       2 -44.2561       3 -44.4344       4 -44.4342       5-151.4745
       6-152.1627       7-152.0368       8-152.0442       9 -38.9819      10 -38.9850
      11 -38.9156      12 -38.9139      13 -38.9790      14 -38.9110      15 -38.9685
      16 -38.9676      17 -38.9576      18 -38.9575      19 -38.9158      20 -38.9796
      21 -61.3301      22 -61.1616      23 -61.3170      24 -61.3215      25 -61.4136
      26 -61.3252      27 -60.9194      28 -60.9173      29 -60.5344      30 -60.4662
      31 -60.4473      32 -60.4373      33 -60.5642      34 -60.5635      35 -60.5791
      36 -60.6029      37 -60.3497      38 -60.3506      39 -61.3302      40 -61.3142
      41 -61.2710      42 -61.3227      43 -61.4112      44 -61.3449      45 -60.6843
      46 -60.6848      47 -60.4672      48 -60.5361      49 -60.5073      50 -60.5073
      51 -60.6384      52 -60.6385      53 -60.6032      54 -60.5792      55 -60.5345
      56 -60.5351      57 -43.5564      58 -43.4952      59 -43.5543      60 -43.5199
      61-136.8208      62-137.2453      63-136.8191      64-136.6395
```

| Site | Energy at the core (eV) | Below the element's mean (eV) | Madelung potential of the Bader charges (V) | Of the nominal charges (V) |
| --- | --- | --- | --- | --- |
| Li1 | -44.455 | +0.06 | -9.19 | -13.82 |
| Li2 | -44.256 | -0.14 | -8.91 | -13.08 |
| Li3 | -44.434 | +0.04 | -6.01 | -8.13 |
| Li4 | -44.434 | +0.04 | -9.20 | -13.84 |
| La1 | -136.821 | -0.06 | -10.54 | -18.06 |
| La2 | -137.245 | +0.36 | -13.31 | -21.20 |
| La3 | -136.819 | -0.06 | -10.55 | -18.07 |
| La4 | -136.639 | -0.24 | -10.08 | -17.42 |
| Y1 | -43.556 | +0.02 | -11.37 | -18.63 |
| Y2 | -43.495 | -0.04 | -11.26 | -18.52 |
| Y3 | -43.554 | +0.02 | -11.37 | -18.63 |
| Y4 | -43.520 | -0.01 | -11.25 | -18.57 |
| Ge1 | -38.982 | +0.03 | -7.32 | -29.12 |
| Ge2 | -38.985 | +0.03 | -7.32 | -29.12 |
| Ge3 | -38.916 | -0.04 | -8.18 | -29.86 |
| Ge4 | -38.914 | -0.04 | -8.18 | -29.85 |
| Ge5 | -38.979 | +0.03 | -7.76 | -28.53 |
| Ge6 | -38.911 | -0.04 | -8.03 | -29.15 |
| Ge7 | -38.968 | +0.02 | -8.12 | -29.95 |
| Ge8 | -38.968 | +0.01 | -8.12 | -29.96 |
| Ge9 | -38.958 | 0.00 | -7.98 | -29.38 |
| Ge10 | -38.958 | 0.00 | -7.98 | -29.38 |
| Ge11 | -38.916 | -0.04 | -8.04 | -29.15 |
| Ge12 | -38.980 | +0.03 | -7.76 | -28.54 |
| Se1 | -61.330 | +0.51 | +5.49 | +20.37 |
| Se2 | -61.162 | +0.34 | +4.03 | +19.06 |
| Se3 | -61.317 | +0.50 | +5.89 | +20.68 |
| Se4 | -61.322 | +0.50 | +6.05 | +20.59 |
| Se5 | -61.414 | +0.59 | +5.21 | +19.89 |
| Se6 | -61.325 | +0.51 | +7.27 | +21.13 |
| Se7 | -60.919 | +0.10 | +10.58 | +22.89 |
| Se8 | -60.917 | +0.10 | +10.57 | +22.87 |
| Se9 | -60.534 | -0.29 | +8.08 | +19.98 |
| Se10 | -60.466 | -0.35 | +7.62 | +19.83 |
| Se11 | -60.447 | -0.37 | +8.81 | +20.64 |
| Se12 | -60.437 | -0.38 | +8.73 | +20.58 |
| Se13 | -60.564 | -0.26 | +8.85 | +21.75 |
| Se14 | -60.563 | -0.26 | +8.86 | +21.74 |
| Se15 | -60.579 | -0.24 | +8.66 | +20.39 |
| Se16 | -60.603 | -0.22 | +8.90 | +21.00 |
| Se17 | -60.350 | -0.47 | +7.47 | +18.73 |
| Se18 | -60.351 | -0.47 | +7.47 | +18.72 |
| Se19 | -61.330 | +0.51 | +5.48 | +20.35 |
| Se20 | -61.314 | +0.49 | +5.25 | +20.05 |
| Se21 | -61.271 | +0.45 | +5.54 | +20.09 |
| Se22 | -61.323 | +0.50 | +6.04 | +20.59 |
| Se23 | -61.411 | +0.59 | +5.20 | +19.88 |
| Se24 | -61.345 | +0.53 | +5.77 | +20.46 |
| Se25 | -60.684 | -0.14 | +8.42 | +20.31 |
| Se26 | -60.685 | -0.13 | +8.42 | +20.31 |
| Se27 | -60.467 | -0.35 | +7.62 | +19.83 |
| Se28 | -60.536 | -0.28 | +8.08 | +20.00 |
| Se29 | -60.507 | -0.31 | +7.89 | +21.37 |
| Se30 | -60.507 | -0.31 | +7.89 | +21.36 |
| Se31 | -60.638 | -0.18 | +8.97 | +22.19 |
| Se32 | -60.639 | -0.18 | +8.97 | +22.19 |
| Se33 | -60.603 | -0.22 | +8.91 | +21.01 |
| Se34 | -60.579 | -0.24 | +8.66 | +20.41 |
| Se35 | -60.535 | -0.29 | +7.67 | +20.12 |
| Se36 | -60.535 | -0.28 | +7.68 | +20.12 |
| Cl1 | -151.475 | -0.46 | +6.80 | +4.21 |
| Cl2 | -152.163 | +0.23 | +6.49 | +4.42 |
| Cl3 | -152.037 | +0.11 | +6.39 | +5.11 |
| Cl4 | -152.044 | +0.11 | +6.43 | +5.14 |

The Madelung potentials are Ewald sums over point charges at the other nuclei. A higher one binds electrons more tightly, but it leaves out the atom's own charge and the shapes of its neighbours, so it need not follow small shifts. Their energy, E = ½ Σ qV, is -4.12 eV per atom with the Bader charges and -26.61 with the nominal ones.

### Ordering F1-4 (P1)

The cell has 64 atoms, and these vectors in Å, which fix the axes x, y and z and all fractional coordinates: a₁ = (12.1240, 0.0460, -0.0011); a₂ = (5.9003, 10.8079, 0.0005); a₃ = (0.0186, 0.0238, 15.3675). The density is that of r²SCAN+rVV10 in VASP at 600 eV, on a 2×2×1 mesh of k-points, and is tabulated on a grid of 216×216×270 points.

```
       N       E                     dE             d eps       ncg     rms          rms(c)
DAV:   1    -0.976787232445E+03   -0.97679E+03   -0.15140E+01  4256   0.209E+01    0.439E+00
DAV:   2    -0.976615146243E+03    0.17209E+00   -0.18467E+00  4800   0.947E+00    0.490E+00
DAV:   3    -0.976622372460E+03   -0.72262E-02   -0.53723E-01  5024   0.281E+00    0.439E+00
DAV:   4    -0.976611645983E+03    0.10726E-01   -0.62829E-02  5032   0.108E+00    0.328E+00
DAV:   5    -0.976584452627E+03    0.27193E-01   -0.14197E-01  4352   0.237E+00    0.162E+00
DAV:   6    -0.976589460848E+03   -0.50082E-02   -0.51169E-02  4840   0.866E-01    0.623E-01
DAV:   7    -0.976590214254E+03   -0.75341E-03   -0.82044E-03  4728   0.665E-01    0.357E-01
DAV:   8    -0.976590740249E+03   -0.52599E-03   -0.27743E-03  4864   0.269E-01    0.278E-01
DAV:   9    -0.976590959287E+03   -0.21904E-03   -0.62589E-04  3672   0.105E-01    0.233E-01
DAV:  10    -0.976591551564E+03   -0.59228E-03   -0.42303E-04  3888   0.115E-01    0.110E-01
DAV:  11    -0.976591731159E+03   -0.17960E-03   -0.14968E-04  3136   0.623E-02    0.800E-02
DAV:  12    -0.976591816165E+03   -0.85005E-04   -0.28719E-05  2056   0.518E-02    0.594E-02
DAV:  13    -0.976592166517E+03   -0.35035E-03   -0.30917E-04  2896   0.568E-02    0.330E-02
DAV:  14    -0.976592205746E+03   -0.39229E-04   -0.18245E-05  2024   0.590E-02    0.306E-02
DAV:  15    -0.976592343886E+03   -0.13814E-03   -0.12600E-04  2816   0.414E-02    0.187E-02
DAV:  16    -0.976592366160E+03   -0.22274E-04   -0.12377E-05  2008   0.421E-02    0.219E-02
DAV:  17    -0.976592386779E+03   -0.20619E-04   -0.20826E-05  2088   0.276E-02    0.168E-02
DAV:  18    -0.976592399566E+03   -0.12786E-04   -0.99440E-06  1984   0.397E-02
   1 F= -.97659240E+03 E0= -.97659240E+03  d E =-.343380E-18
```

This is critic2's table, with the atoms in order of atomic number. Volumes are in bohr³, each of 0.14818 Å³. The last column has the valence electrons in each basin, and the columns cp, ncp and mult, which label the sites, aren't used. Nor are Pop and Lap, the sums of the whole density and its Laplacian, which the cusps spoil.

```
* Integrated atomic properties
# Integrable properties 1 to 4
# Id   cp   ncp   Name  Z   mult     Volume            Pop             Lap          electrons
  1    1    1      Li   3   --   4.11520225E+01  2.08893098E+00 -1.74537101E-01  2.08919314E+00
  2    2    2      Li   3   --   2.66600183E+01  2.09182686E+00  8.36702478E-01  2.09181715E+00
  3    3    3      Li   3   --   2.96254962E+01  2.09899539E+00  2.75967842E-01  2.09943462E+00
  4    4    4      Li   3   --   4.01977259E+01  2.08863165E+00 -1.78437912E-01  2.08881365E+00
  5    5    5      Cl   17  --   2.77591453E+02  1.79407035E+01 -2.75065548E+00  7.89017255E+00
  6    6    6      Cl   17  --   2.83443906E+02  1.76776021E+01  7.32665289E-02  7.81061553E+00
  7    7    7      Cl   17  --   3.61994402E+02  1.80454578E+01 -8.13526740E-01  7.79376080E+00
  8    8    8      Cl   17  --   3.53695367E+02  1.97121592E+01  5.42598142E+00  7.78935608E+00
  9    9    9      Ge   32  --   1.04522716E+02  3.01305994E+01  6.37548483E+00  1.30548425E+01
  10   10   10     Ge   32  --   1.04163458E+02  2.99526431E+01  2.15292986E+00  1.30503415E+01
  11   11   11     Ge   32  --   1.07677082E+02  2.98992676E+01 -1.03446421E+00  1.30240609E+01
  12   12   12     Ge   32  --   1.07127836E+02  2.99414942E+01 -9.76613580E-01  1.30192394E+01
  13   13   13     Ge   32  --   1.09206803E+02  3.05216006E+01  1.33174946E+00  1.30172467E+01
  14   14   14     Ge   32  --   1.07689205E+02  3.00577079E+01  5.39470880E+00  1.30179314E+01
  15   15   15     Ge   32  --   1.07957095E+02  2.98243761E+01  6.24954379E+00  1.30228289E+01
  16   16   16     Ge   32  --   1.07912972E+02  2.99888681E+01 -2.73993646E-01  1.30216885E+01
  17   17   17     Ge   32  --   1.07244725E+02  3.03631699E+01 -2.21122671E+00  1.30150075E+01
  18   18   18     Ge   32  --   1.07712963E+02  3.09736682E+01 -3.14368116E+00  1.30190410E+01
  19   19   19     Ge   32  --   1.07230374E+02  3.14426386E+01  5.03115035E+00  1.30123800E+01
  20   20   20     Ge   32  --   1.09031679E+02  2.99005426E+01  1.89329108E+01  1.30151199E+01
  21   21   21     Se   34  --   2.39661738E+02  3.38245224E+01 -2.05524494E+00  6.58385272E+00
  22   22   22     Se   34  --   2.13632413E+02  3.79566622E+01  2.47237983E+00  6.47300445E+00
  23   23   23     Se   34  --   2.64609614E+02  3.52148158E+01 -4.99087766E+00  6.59991819E+00
  24   24   24     Se   34  --   2.50764587E+02  3.52158815E+01 -1.08456457E+00  6.64718389E+00
  25   25   25     Se   34  --   2.78122317E+02  3.38402772E+01  4.77622326E-01  6.56715328E+00
  26   26   26     Se   34  --   2.07901537E+02  3.34414251E+01  6.33848845E+00  6.71519087E+00
  27   27   27     Se   34  --   2.05758112E+02  3.64284360E+01  3.17728366E+00  6.92801896E+00
  28   28   28     Se   34  --   2.08487217E+02  3.49410639E+01 -4.42573355E+00  6.91291223E+00
  29   29   29     Se   34  --   2.68795608E+02  3.56923710E+01  2.23545105E+00  6.82190876E+00
  30   30   30     Se   34  --   3.15599537E+02  3.37777097E+01  7.21629990E-02  6.82049540E+00
  31   31   31     Se   34  --   2.61458620E+02  3.47274848E+01  8.24756191E-01  6.89092144E+00
  32   32   32     Se   34  --   2.62548553E+02  3.92276677E+01  1.37360492E+00  6.88430964E+00
  33   33   33     Se   34  --   2.32867452E+02  3.50810503E+01 -9.99209626E+00  6.84065293E+00
  34   34   34     Se   34  --   2.41206271E+02  3.67702664E+01 -1.29267613E+01  6.82148715E+00
  35   35   35     Se   34  --   2.60061132E+02  3.35134703E+01 -1.02244686E+00  6.83236322E+00
  36   36   36     Se   34  --   3.44015652E+02  3.35113831E+01  1.84268732E+00  6.83332428E+00
  37   37   37     Se   34  --   2.84400425E+02  3.35173477E+01 -7.71823401E-01  6.81850744E+00
  38   38   38     Se   34  --   2.88970363E+02  3.38698511E+01  6.60962317E+00  6.82027787E+00
  39   39   39     Se   34  --   2.44858488E+02  3.37877383E+01  1.91958217E+00  6.57789531E+00
  40   40   40     Se   34  --   3.01139418E+02  3.34216956E+01  3.90450588E-01  6.57998771E+00
  41   41   41     Se   34  --   2.06989555E+02  3.32185335E+01  1.10989105E+00  6.58707347E+00
  42   42   42     Se   34  --   2.49974990E+02  3.42740550E+01 -1.17164841E+00  6.62563012E+00
  43   43   43     Se   34  --   2.79190665E+02  3.38529064E+01 -9.29770530E+00  6.58223916E+00
  44   44   44     Se   34  --   3.07982108E+02  3.39238869E+01 -1.94362233E-01  6.58697850E+00
  45   45   45     Se   34  --   3.00528182E+02  3.43375432E+01 -2.80406880E+00  6.80822101E+00
  46   46   46     Se   34  --   2.89948771E+02  3.38158588E+01  3.36237167E+00  6.82987692E+00
  47   47   47     Se   34  --   3.15422455E+02  3.35572682E+01  4.60411578E-01  6.81956049E+00
  48   48   48     Se   34  --   2.61608828E+02  3.53889959E+01 -3.18787964E-01  6.82471663E+00
  49   49   49     Se   34  --   3.16520107E+02  3.49495717E+01  1.28637773E+00  6.80518621E+00
  50   50   50     Se   34  --   3.22282759E+02  3.81801338E+01 -8.34892533E+00  6.80825130E+00
  51   51   51     Se   34  --   3.19614055E+02  3.42633487E+01  5.91965080E-01  6.82074859E+00
  52   52   52     Se   34  --   3.01009715E+02  3.90456606E+01 -2.19453733E+01  6.84035993E+00
  53   53   53     Se   34  --   3.30390061E+02  3.44986131E+01 -3.30592067E-01  6.86106725E+00
  54   54   54     Se   34  --   2.51484662E+02  3.39624424E+01 -2.67773055E-02  6.85873449E+00
  55   55   55     Se   34  --   2.97197568E+02  3.36898953E+01  1.61093377E+00  6.81250801E+00
  56   56   56     Se   34  --   2.99440100E+02  3.38876630E+01  3.19610144E+00  6.81351463E+00
  57   57   57     Y    39  --   1.03430462E+02  3.94451684E+01 -1.01348005E+01  9.07259466E+00
  58   58   58     Y    39  --   1.04897199E+02  3.55792301E+01  3.24945272E+00  9.06573372E+00
  59   59   59     Y    39  --   1.03641112E+02  3.58425763E+01 -2.32170456E+00  9.07265795E+00
  60   60   60     Y    39  --   1.04555990E+02  3.56486994E+01  1.09623448E+00  9.07131828E+00
  61   61   61     La   57  --   1.47005004E+02  5.67666507E+01  1.02441243E+01  9.16236775E+00
  62   62   62     La   57  --   1.43652492E+02  5.35770809E+01 -2.90720169E+00  9.18993261E+00
  63   63   63     La   57  --   1.42889173E+02  5.34455014E+01  3.62810112E-01  9.00299224E+00
  64   64   64     La   57  --   1.46094164E+02  5.48449878E+01  2.23914093E+00  9.16535586E+00
  65    --   --    ??   --  --   2.41462994E+00  2.16675367E-05 -1.86976190E-05  2.15352505E-05
  66    --   --    ??   --  --   3.13888511E+00  2.22515875E-05 -1.05411254E-04  2.20395818E-05
  67    --   --    ??   --  --   3.61716293E+00  1.43907943E-05  3.24297689E-02  1.40250194E-05
  68    --   --    ??   --  --   3.63424654E+00  1.26321098E-05 -2.19169487E-02  1.22318291E-05
  69    --   --    ??   --  --   3.82088338E+00  1.01241834E-05 -7.51902151E-02  9.57517018E-06
  70    --   --    ??   --  --   6.11770530E+00  1.48275654E-05  1.34611785E-02  1.39376537E-05
  71    --   --    ??   --  --   6.25466233E+00  1.32339216E-05 -1.32095123E-04  1.21632142E-05
  72    --   --    ??   --  --   6.48256578E+00  1.24177781E-05 -2.47116392E-03  1.12884550E-05
  73    --   --    ??   --  --   2.14733386E+00  3.98232246E-06  2.51518954E-03  3.59583849E-06
  74    --   --    ??   --  --   2.95568149E-01  6.48696895E-07  3.75766037E-02  6.07972747E-07
  75    --   --    ??   --  --   3.25238445E-01  5.34964466E-07  1.14819268E-02  4.83586368E-07
  76    --   --    ??   --  --   1.55579146E-01  2.55422025E-07  6.69871658E-03  2.31955876E-07
------------------------------------------------------------------------------------------------
  Sum                            1.35608510E+04  2.06249840E+03 -2.97914254E-11  5.11999999E+02
```

critic2 took 54.7 s, reading the grids included, with 16 threads (AMD EPYC).

The basins hold 512.000 of the cell's 512 valence electrons, and fill 2009.51 of its 2009.51 Å³. An atom's charge is the valence count that the calculation gives it, less the electrons N in its basin. Its radius is that of a sphere of the basin's volume.

| Site | Atoms | Fractional position | Valence | N | Charge (e) | Volume (Å³) | Radius (Å) |
| --- | --- | --- | --- | --- | --- | --- | --- |
| Li1 | 1 | 0.024 0.040 0.321 | 3 | 2.089 | +0.911 | 6.10 | 1.13 |
| Li2 | 1 | 0.754 0.141 0.421 | 3 | 2.092 | +0.908 | 3.95 | 0.98 |
| Li3 | 1 | 0.413 0.256 0.424 | 3 | 2.099 | +0.901 | 4.39 | 1.02 |
| Li4 | 1 | 0.026 0.044 0.512 | 3 | 2.089 | +0.911 | 5.96 | 1.12 |
| La1 | 1 | 0.334 0.357 0.663 | 11 | 9.162 | +1.838 | 21.78 | 1.73 |
| La2 | 1 | 0.653 0.684 0.677 | 11 | 9.190 | +1.810 | 21.29 | 1.72 |
| La3 | 1 | 0.979 0.793 0.422 | 11 | 9.003 | +1.997 | 21.17 | 1.72 |
| La4 | 1 | 0.335 0.356 0.185 | 11 | 9.165 | +1.835 | 21.65 | 1.73 |
| Y1 | 1 | 0.657 0.671 0.423 | 11 | 9.073 | +1.927 | 15.33 | 1.54 |
| Y2 | 1 | 0.327 0.351 0.924 | 11 | 9.066 | +1.934 | 15.54 | 1.55 |
| Y3 | 1 | 0.655 0.691 0.173 | 11 | 9.073 | +1.927 | 15.36 | 1.54 |
| Y4 | 1 | 0.651 0.687 0.927 | 11 | 9.071 | +1.929 | 15.49 | 1.55 |
| Ge1 | 1 | 0.016 0.522 0.547 | 14 | 13.055 | +0.945 | 15.49 | 1.55 |
| Ge2 | 1 | 0.016 0.517 0.302 | 14 | 13.050 | +0.950 | 15.44 | 1.54 |
| Ge3 | 1 | 0.484 0.999 0.551 | 14 | 13.024 | +0.976 | 15.96 | 1.56 |
| Ge4 | 1 | 0.486 0.998 0.298 | 14 | 13.019 | +0.981 | 15.87 | 1.56 |
| Ge5 | 1 | 0.539 0.473 0.803 | 14 | 13.017 | +0.983 | 16.18 | 1.57 |
| Ge6 | 1 | 0.549 0.466 0.547 | 14 | 13.018 | +0.982 | 15.96 | 1.56 |
| Ge7 | 1 | 0.014 0.521 0.050 | 14 | 13.023 | +0.977 | 16.00 | 1.56 |
| Ge8 | 1 | 0.014 0.525 0.802 | 14 | 13.022 | +0.978 | 15.99 | 1.56 |
| Ge9 | 1 | 0.486 0.999 0.050 | 14 | 13.015 | +0.985 | 15.89 | 1.56 |
| Ge10 | 1 | 0.485 0.000 0.801 | 14 | 13.019 | +0.981 | 15.96 | 1.56 |
| Ge11 | 1 | 0.547 0.469 0.299 | 14 | 13.012 | +0.988 | 15.89 | 1.56 |
| Ge12 | 1 | 0.535 0.476 0.049 | 14 | 13.015 | +0.985 | 16.16 | 1.57 |
| Se1 | 1 | 0.624 0.971 0.173 | 6 | 6.584 | -0.584 | 35.51 | 2.04 |
| Se2 | 1 | 0.015 0.398 0.426 | 6 | 6.473 | -0.473 | 31.66 | 1.96 |
| Se3 | 1 | 0.416 0.603 0.925 | 6 | 6.600 | -0.600 | 39.21 | 2.11 |
| Se4 | 1 | 0.421 0.589 0.673 | 6 | 6.647 | -0.647 | 37.16 | 2.07 |
| Se5 | 1 | 0.045 0.386 0.177 | 6 | 6.567 | -0.567 | 41.21 | 2.14 |
| Se6 | 1 | 0.620 0.980 0.424 | 6 | 6.715 | -0.715 | 30.81 | 1.94 |
| Se7 | 1 | 0.825 0.708 0.301 | 6 | 6.928 | -0.928 | 30.49 | 1.94 |
| Se8 | 1 | 0.825 0.712 0.543 | 6 | 6.913 | -0.913 | 30.89 | 1.95 |
| Se9 | 1 | 0.172 0.579 0.545 | 6 | 6.822 | -0.822 | 39.83 | 2.12 |
| Se10 | 1 | 0.190 0.552 0.802 | 6 | 6.821 | -0.821 | 46.77 | 2.24 |
| Se11 | 1 | 0.566 0.274 0.301 | 6 | 6.891 | -0.891 | 38.74 | 2.10 |
| Se12 | 1 | 0.564 0.273 0.548 | 6 | 6.884 | -0.884 | 38.91 | 2.10 |
| Se13 | 1 | 0.731 0.482 0.291 | 6 | 6.841 | -0.841 | 34.51 | 2.02 |
| Se14 | 1 | 0.737 0.471 0.549 | 6 | 6.822 | -0.822 | 35.74 | 2.04 |
| Se15 | 1 | 0.454 0.826 0.543 | 6 | 6.832 | -0.832 | 38.54 | 2.10 |
| Se16 | 1 | 0.447 0.831 0.806 | 6 | 6.833 | -0.833 | 50.98 | 2.30 |
| Se17 | 1 | 0.300 0.180 0.306 | 6 | 6.819 | -0.819 | 42.14 | 2.16 |
| Se18 | 1 | 0.298 0.181 0.544 | 6 | 6.820 | -0.820 | 42.82 | 2.17 |
| Se19 | 1 | 0.621 0.972 0.676 | 6 | 6.578 | -0.578 | 36.28 | 2.05 |
| Se20 | 1 | 0.043 0.387 0.925 | 6 | 6.580 | -0.580 | 44.62 | 2.20 |
| Se21 | 1 | 0.437 0.599 0.424 | 6 | 6.587 | -0.587 | 30.67 | 1.94 |
| Se22 | 1 | 0.409 0.586 0.177 | 6 | 6.626 | -0.626 | 37.04 | 2.07 |
| Se23 | 1 | 0.039 0.394 0.673 | 6 | 6.582 | -0.582 | 41.37 | 2.15 |
| Se24 | 1 | 0.623 0.968 0.925 | 6 | 6.587 | -0.587 | 45.64 | 2.22 |
| Se25 | 1 | 0.828 0.713 0.806 | 6 | 6.808 | -0.808 | 44.53 | 2.20 |
| Se26 | 1 | 0.827 0.710 0.051 | 6 | 6.830 | -0.830 | 42.97 | 2.17 |
| Se27 | 1 | 0.188 0.552 0.046 | 6 | 6.820 | -0.820 | 46.74 | 2.23 |
| Se28 | 1 | 0.172 0.574 0.305 | 6 | 6.825 | -0.825 | 38.77 | 2.10 |
| Se29 | 1 | 0.537 0.286 0.804 | 6 | 6.805 | -0.805 | 46.90 | 2.24 |
| Se30 | 1 | 0.538 0.286 0.044 | 6 | 6.808 | -0.808 | 47.76 | 2.25 |
| Se31 | 1 | 0.729 0.475 0.808 | 6 | 6.821 | -0.821 | 47.36 | 2.24 |
| Se32 | 1 | 0.722 0.487 0.052 | 6 | 6.840 | -0.840 | 44.61 | 2.20 |
| Se33 | 1 | 0.453 0.827 0.052 | 6 | 6.861 | -0.861 | 48.96 | 2.27 |
| Se34 | 1 | 0.460 0.822 0.299 | 6 | 6.859 | -0.859 | 37.27 | 2.07 |
| Se35 | 1 | 0.299 0.188 0.799 | 6 | 6.812 | -0.812 | 44.04 | 2.19 |
| Se36 | 1 | 0.300 0.186 0.050 | 6 | 6.814 | -0.814 | 44.37 | 2.20 |
| Cl1 | 1 | 0.914 0.197 0.414 | 7 | 7.890 | -0.890 | 41.13 | 2.14 |
| Cl2 | 1 | 0.155 0.880 0.418 | 7 | 7.811 | -0.811 | 42.00 | 2.16 |
| Cl3 | 1 | 0.878 0.982 0.544 | 7 | 7.794 | -0.794 | 53.64 | 2.34 |
| Cl4 | 1 | 0.875 0.977 0.296 | 7 | 7.789 | -0.789 | 52.41 | 2.32 |

For an error bar the charges were found again in r²SCAN with lighter settings: 500 eV, a 1×1×1 mesh, a grid of 180×180×216 points and no rVV10.

```
* Integrated atomic properties
# Integrable properties 1 to 4
# Id   cp   ncp   Name  Z   mult     Volume            Pop             Lap          electrons
  1    1    1      Li   3   --   4.05046664E+01  2.08826118E+00 -6.02866663E-02  2.08887015E+00
  2    2    2      Li   3   --   2.69254573E+01  2.09366491E+00 -4.23731967E-01  2.09237077E+00
  3    3    3      Li   3   --   2.98332175E+01  2.09936406E+00  8.09844159E-02  2.10008235E+00
  4    4    4      Li   3   --   3.97339841E+01  2.08782692E+00  2.86007973E-03  2.08838906E+00
  5    5    5      Cl   17  --   2.77908962E+02  1.73455945E+01  1.84098012E+00  7.89017291E+00
  6    6    6      Cl   17  --   2.83777877E+02  1.77497150E+01  4.44137190E+00  7.81144053E+00
  7    7    7      Cl   17  --   3.55581254E+02  1.74298164E+01  4.43484942E+00  7.79210962E+00
  8    8    8      Cl   17  --   3.50008006E+02  1.78001397E+01 -9.58078819E-01  7.78771253E+00
  9    9    9      Ge   32  --   1.04578393E+02  3.57379958E+01  1.82213922E+00  1.30574579E+01
  10   10   10     Ge   32  --   1.04212025E+02  3.22715926E+01  4.58622355E+00  1.30534305E+01
  11   11   11     Ge   32  --   1.07732256E+02  3.71608768E+01 -1.64248690E+01  1.30274035E+01
  12   12   12     Ge   32  --   1.07188206E+02  2.98108046E+01 -5.61366216E+00  1.30224624E+01
  13   13   13     Ge   32  --   1.09191535E+02  3.00317709E+01 -2.82244884E+00  1.30181742E+01
  14   14   14     Ge   32  --   1.07753761E+02  3.18865725E+01 -8.57288002E+00  1.30196414E+01
  15   15   15     Ge   32  --   1.08075973E+02  3.01156979E+01 -4.11398262E+00  1.30278931E+01
  16   16   16     Ge   32  --   1.08014325E+02  3.01117457E+01 -2.78187283E+00  1.30260953E+01
  17   17   17     Ge   32  --   1.07348558E+02  2.99259673E+01 -2.50643177E+00  1.30194018E+01
  18   18   18     Ge   32  --   1.07819344E+02  3.63127771E+01 -1.50906914E+01  1.30235650E+01
  19   19   19     Ge   32  --   1.07315284E+02  2.96242159E+01  9.85699656E+00  1.30145443E+01
  20   20   20     Ge   32  --   1.09024505E+02  3.00037424E+01 -7.25700427E+00  1.30162558E+01
  21   21   21     Se   34  --   2.39202294E+02  3.34713897E+01  6.11096064E-01  6.58216653E+00
  22   22   22     Se   34  --   2.13446193E+02  3.32825068E+01 -1.46671148E+00  6.47339270E+00
  23   23   23     Se   34  --   2.64590762E+02  3.34173668E+01 -2.99288331E+00  6.59980449E+00
  24   24   24     Se   34  --   2.51019391E+02  3.38307120E+01  1.37937987E+00  6.64659040E+00
  25   25   25     Se   34  --   2.77160435E+02  3.34391288E+01  1.33803404E+00  6.56397828E+00
  26   26   26     Se   34  --   2.07936340E+02  3.33168636E+01 -9.29150417E+00  6.71415425E+00
  27   27   27     Se   34  --   2.05819230E+02  3.39861080E+01 -6.66714913E-01  6.93087255E+00
  28   28   28     Se   34  --   2.08580041E+02  3.34694278E+01 -3.21570607E+00  6.91696478E+00
  29   29   29     Se   34  --   2.68326653E+02  3.46898022E+01 -7.27599482E+00  6.82143151E+00
  30   30   30     Se   34  --   3.13236173E+02  3.33741822E+01  2.42549727E+00  6.82065672E+00
  31   31   31     Se   34  --   2.61088756E+02  4.11568245E+01 -1.47474133E+01  6.88985223E+00
  32   32   32     Se   34  --   2.62129794E+02  3.35616533E+01  6.93378121E+00  6.88317100E+00
  33   33   33     Se   34  --   2.32458849E+02  3.37364574E+01  2.22769099E+00  6.83915612E+00
  34   34   34     Se   34  --   2.40900387E+02  3.33133827E+01  1.11326662E+01  6.82142725E+00
  35   35   35     Se   34  --   2.59580493E+02  3.34435747E+01  1.70026860E+01  6.83182502E+00
  36   36   36     Se   34  --   3.41092402E+02  3.40654463E+01  1.42530652E+01  6.83304608E+00
  37   37   37     Se   34  --   2.83995747E+02  3.63058212E+01  9.06365393E+00  6.81958258E+00
  38   38   38     Se   34  --   2.88516516E+02  3.32419302E+01 -2.13168903E+00  6.82125443E+00
  39   39   39     Se   34  --   2.44387669E+02  3.77217309E+01 -3.24211856E+00  6.57531090E+00
  40   40   40     Se   34  --   2.97542104E+02  3.31858174E+01  2.89485664E+00  6.57940750E+00
  41   41   41     Se   34  --   2.06871674E+02  3.31665963E+01  1.85468774E+00  6.58577785E+00
  42   42   42     Se   34  --   2.50196198E+02  3.31884268E+01  7.70901829E-01  6.62503430E+00
  43   43   43     Se   34  --   2.78236555E+02  3.36779958E+01  3.28741226E+00  6.57919206E+00
  44   44   44     Se   34  --   3.07715194E+02  3.39869764E+01  8.97007305E-02  6.58629049E+00
  45   45   45     Se   34  --   2.99326132E+02  3.56077046E+01  1.44837033E+00  6.80949723E+00
  46   46   46     Se   34  --   2.88682705E+02  3.58392287E+01  5.09760217E-01  6.82994543E+00
  47   47   47     Se   34  --   3.13093999E+02  3.61040862E+01  6.92223204E+00  6.81998234E+00
  48   48   48     Se   34  --   2.61198895E+02  3.41427300E+01 -3.06596665E+00  6.82428300E+00
  49   49   49     Se   34  --   3.14814021E+02  3.33201944E+01 -1.00706803E+00  6.80367491E+00
  50   50   50     Se   34  --   3.21273930E+02  3.32654509E+01  1.79657951E+00  6.80674510E+00
  51   51   51     Se   34  --   3.18141064E+02  3.32929376E+01  1.90606655E+00  6.82054507E+00
  52   52   52     Se   34  --   3.00275884E+02  3.34435931E+01  2.92049127E+00  6.83877638E+00
  53   53   53     Se   34  --   3.28647952E+02  3.36290072E+01  1.79767441E+00  6.86034437E+00
  54   54   54     Se   34  --   2.51032118E+02  3.41923486E+01  2.63414260E+00  6.85772281E+00
  55   55   55     Se   34  --   2.94937925E+02  3.32989340E+01  1.59666148E+00  6.81305767E+00
  56   56   56     Se   34  --   2.96892171E+02  3.35100977E+01  3.00515538E-01  6.81413896E+00
  57   57   57     Y    39  --   1.03321089E+02  3.68589875E+01  1.65432931E+00  9.06988602E+00
  58   58   58     Y    39  --   1.04836175E+02  3.63983051E+01  4.13506768E-01  9.06463369E+00
  59   59   59     Y    39  --   1.03557568E+02  3.54705328E+01 -1.55167135E+00  9.07124976E+00
  60   60   60     Y    39  --   1.04462155E+02  3.58847929E+01 -4.69710372E-01  9.06888267E+00
  61   61   61     La   57  --   1.46945849E+02  5.32504655E+01 -3.06561411E+00  9.15887921E+00
  62   62   62     La   57  --   1.43457326E+02  5.39589053E+01  6.98357281E-01  9.18613941E+00
  63   63   63     La   57  --   1.43081644E+02  5.81075942E+01 -4.00138835E+00  9.00195299E+00
  64   64   64     La   57  --   1.46026638E+02  5.46617984E+01 -2.40465768E+00  9.16156464E+00
  65    --   --    ??   --  --   4.74825683E+00  1.71221601E-04  1.60133426E-01  1.58295594E-04
  66    --   --    ??   --  --   5.22368275E+00  1.60009700E-04  1.80706815E-01  1.45819885E-04
  67    --   --    ??   --  --   6.44006836E+00  6.03370217E-05 -1.87548044E-04  3.89295657E-05
  68    --   --    ??   --  --   6.59076215E+00  4.95052484E-05 -9.39584807E-05  2.82248240E-05
  69    --   --    ??   --  --   7.25508118E+00  2.40175365E-05  7.96574133E-03 -3.00223959E-06
  70    --   --    ??   --  --   7.44481429E+00  2.11739437E-05  2.30311047E-01 -5.77021382E-06
  71    --   --    ??   --  --   1.13102515E+01  2.50877909E-05  3.24704062E-05 -2.02207555E-05
  72    --   --    ??   --  --   1.16339107E+01  2.24104919E-05  2.78086425E-04 -2.36028544E-05
  73    --   --    ??   --  --   3.73580041E+00  8.28274259E-06 -6.63651080E-05 -5.92861663E-06
  74    --   --    ??   --  --   3.68004334E+00  9.46229148E-06 -6.20082678E-02 -4.85310491E-06
  75    --   --    ??   --  --   7.85984821E+00  1.44525202E-05  1.50136902E-01 -1.73354701E-05
  76    --   --    ??   --  --   1.76985549E-01  1.02471974E-06 -2.46365980E-01  4.62683645E-07
  77    --   --    ??   --  --   2.95756080E+00  6.02289593E-06  5.55166133E-02 -5.47561890E-06
  78    --   --    ??   --  --   5.61852856E-01  1.12183577E-06 -3.46800608E-02 -9.82875821E-07
  79    --   --    ??   --  --   4.21291075E-01  9.02986979E-07 -1.30779314E-01 -7.42997982E-07
  80    --   --    ??   --  --   2.19171417E-01  3.08236838E-07 -1.83492978E-02 -5.51854232E-07
  81    --   --    ??   --  --   2.89329231E-02  3.05065445E-08 -2.41683269E-07 -8.62903714E-08
------------------------------------------------------------------------------------------------
  Sum                            1.35608510E+04  2.05595653E+03 -2.32686650E-11  5.11999998E+02
```

critic2 took 29.9 s, reading the grids included, with 16 threads (AMD EPYC).

Then they were found with those settings in the hybrid HSE06.

```
       N       E                     dE             d eps       ncg     rms          rms(c)
DAV:   1    -0.367605894672E+03   -0.36761E+03   -0.11663E+01   976   0.210E+01    0.379E+00
DAV:   2    -0.367798237392E+03   -0.19234E+00   -0.15596E+00  1152   0.776E+00    0.293E+00
DAV:   3    -0.367791160065E+03    0.70773E-02   -0.10864E-01   976   0.106E+00    0.236E+00
DAV:   4    -0.367782599041E+03    0.85610E-02   -0.27286E-02   912   0.842E-01    0.188E+00
DAV:   5    -0.367778066116E+03    0.45329E-02   -0.73971E-03   560   0.575E-01    0.141E+00
DAV:   6    -0.367776216357E+03    0.18498E-02   -0.11819E-02   704   0.601E-01    0.116E+00
DAV:   7    -0.367775312146E+03    0.90421E-03   -0.12687E-03   384   0.523E-01    0.868E-01
DAV:   8    -0.367774772039E+03    0.54011E-03   -0.14273E-03   384   0.561E-01    0.658E-01
DAV:   9    -0.367774527860E+03    0.24418E-03   -0.14559E-03   384   0.621E-01    0.498E-01
DAV:  10    -0.367774463461E+03    0.64399E-04   -0.15442E-03   384   0.612E-01    0.382E-01
DAV:  11    -0.367774504850E+03   -0.41388E-04   -0.15590E-03   384   0.656E-01    0.293E-01
DAV:  12    -0.367774603287E+03   -0.98437E-04   -0.15416E-03   384   0.622E-01    0.231E-01
DAV:  13    -0.367774728469E+03   -0.12518E-03   -0.14828E-03   384   0.646E-01    0.185E-01
DAV:  14    -0.367774858705E+03   -0.13024E-03   -0.13656E-03   384   0.598E-01
   1 F= -.36777486E+03 E0= -.36777486E+03  d E =-.393910E-47
```

```
* Integrated atomic properties
# Integrable properties 1 to 4
# Id   cp   ncp   Name  Z   mult     Volume            Pop             Lap          electrons
  1    1    1      Li   3   --   4.17639137E+01  2.09476008E+00 -3.50102856E-02  2.09503002E+00
  2    2    2      Li   3   --   2.73036796E+01  2.10025406E+00 -6.53107145E-01  2.09869994E+00
  3    3    3      Li   3   --   3.02981866E+01  2.10793792E+00  5.70240297E-02  2.10832027E+00
  4    4    4      Li   3   --   4.09634669E+01  2.09428554E+00 -8.45186255E-03  2.09452218E+00
  5    5    5      Cl   17  --   2.76001583E+02  1.73435352E+01  2.09455331E+00  7.88663431E+00
  6    6    6      Cl   17  --   2.82416302E+02  1.77535686E+01  4.36332228E+00  7.81444340E+00
  7    7    7      Cl   17  --   3.59162531E+02  1.74367737E+01  4.13672097E+00  7.79834028E+00
  8    8    8      Cl   17  --   3.48829019E+02  1.78075567E+01 -1.29737233E+00  7.79432949E+00
  9    9    9      Ge   32  --   1.03191723E+02  3.56927964E+01  2.75552259E+00  1.30127779E+01
  10   10   10     Ge   32  --   1.02851309E+02  3.22265303E+01  4.55234001E+00  1.30087937E+01
  11   11   11     Ge   32  --   1.06262120E+02  3.71150411E+01 -1.63824842E+01  1.29820597E+01
  12   12   12     Ge   32  --   1.05739031E+02  2.97653678E+01 -6.11986435E+00  1.29773233E+01
  13   13   13     Ge   32  --   1.07611125E+02  2.99865763E+01 -2.88261016E+00  1.29733811E+01
  14   14   14     Ge   32  --   1.06268073E+02  3.18415244E+01 -8.36815703E+00  1.29750002E+01
  15   15   15     Ge   32  --   1.06627018E+02  3.00699421E+01 -4.36622969E+00  1.29824963E+01
  16   16   16     Ge   32  --   1.06557074E+02  3.00662548E+01 -2.77083523E+00  1.29809519E+01
  17   17   17     Ge   32  --   1.05916602E+02  2.98813460E+01 -2.52751065E+00  1.29751224E+01
  18   18   18     Ge   32  --   1.06377430E+02  3.62679569E+01 -1.50789849E+01  1.29792674E+01
  19   19   19     Ge   32  --   1.05864836E+02  2.95797010E+01  9.67373082E+00  1.29703894E+01
  20   20   20     Ge   32  --   1.07468094E+02  2.99589400E+01 -7.14097266E+00  1.29718143E+01
  21   21   21     Se   34  --   2.39915934E+02  3.34982052E+01  5.97621863E-01  6.60879971E+00
  22   22   22     Se   34  --   2.14144726E+02  3.33070524E+01 -1.60605618E+00  6.49746931E+00
  23   23   23     Se   34  --   2.65242807E+02  3.34442520E+01 -3.78449540E+00  6.62668791E+00
  24   24   24     Se   34  --   2.52020980E+02  3.38602199E+01  1.69454067E+00  6.67608632E+00
  25   25   25     Se   34  --   2.78503730E+02  3.34670943E+01  8.97633044E-01  6.59169422E+00
  26   26   26     Se   34  --   2.08790231E+02  3.33441177E+01 -9.36972032E+00  6.74117387E+00
  27   27   27     Se   34  --   2.06210140E+02  3.40037373E+01 -9.91395900E-01  6.94820799E+00
  28   28   28     Se   34  --   2.09024753E+02  3.34884988E+01 -2.93128471E+00  6.93582483E+00
  29   29   29     Se   34  --   2.68706187E+02  3.47073170E+01 -7.49905890E+00  6.83856328E+00
  30   30   30     Se   34  --   3.14752560E+02  3.33910488E+01  2.43591340E+00  6.83731259E+00
  31   31   31     Se   34  --   2.61197433E+02  4.11661959E+01 -1.41470336E+01  6.89891655E+00
  32   32   32     Se   34  --   2.62191650E+02  3.35711505E+01  6.91899402E+00  6.89240669E+00
  33   33   33     Se   34  --   2.32841643E+02  3.37517548E+01  2.57650800E+00  6.85412598E+00
  34   34   34     Se   34  --   2.41345391E+02  3.33301452E+01  1.01405390E+01  6.83792177E+00
  35   35   35     Se   34  --   2.59930384E+02  3.34608651E+01  1.64702477E+01  6.84875907E+00
  36   36   36     Se   34  --   3.42480770E+02  3.40827268E+01  1.41107702E+01  6.85022138E+00
  37   37   37     Se   34  --   2.84121184E+02  3.63191046E+01  8.92991590E+00  6.83221140E+00
  38   38   38     Se   34  --   2.88623508E+02  3.32554423E+01 -1.89120614E+00  6.83408350E+00
  39   39   39     Se   34  --   2.45130257E+02  3.77494800E+01 -3.84304224E+00  6.60302523E+00
  40   40   40     Se   34  --   2.98948863E+02  3.32126898E+01  3.00412328E+00  6.60622563E+00
  41   41   41     Se   34  --   2.07691287E+02  3.31925890E+01  2.04349420E+00  6.61163519E+00
  42   42   42     Se   34  --   2.51157607E+02  3.32167816E+01  1.37369682E+00  6.65327939E+00
  43   43   43     Se   34  --   2.79610058E+02  3.37063052E+01  3.59484221E+00  6.60734411E+00
  44   44   44     Se   34  --   3.09200423E+02  3.40142322E+01  1.65584102E-01  6.61356029E+00
  45   45   45     Se   34  --   3.00250093E+02  3.56235810E+01  1.35115860E+00  6.82509880E+00
  46   46   46     Se   34  --   2.89406640E+02  3.58535244E+01  4.80300276E-01  6.84396439E+00
  47   47   47     Se   34  --   3.14564728E+02  3.61207109E+01  6.96115497E+00  6.83627629E+00
  48   48   48     Se   34  --   2.61550704E+02  3.41602775E+01 -2.87796622E+00  6.84141094E+00
  49   49   49     Se   34  --   3.15873337E+02  3.33362653E+01 -8.32089638E-01  6.81969011E+00
  50   50   50     Se   34  --   3.22226519E+02  3.32812994E+01  1.70945550E+00  6.82258406E+00
  51   51   51     Se   34  --   3.18920949E+02  3.33093387E+01  2.20480276E+00  6.83699774E+00
  52   52   52     Se   34  --   3.00950716E+02  3.34586312E+01  3.06347904E+00  6.85370791E+00
  53   53   53     Se   34  --   3.29783882E+02  3.36444497E+01  2.01598663E+00  6.87549339E+00
  54   54   54     Se   34  --   2.51287750E+02  3.42076753E+01  2.76151454E+00  6.87263360E+00
  55   55   55     Se   34  --   2.95258075E+02  3.33152753E+01  1.51358406E+00  6.82906546E+00
  56   56   56     Se   34  --   2.97340826E+02  3.35261097E+01  2.06341584E-01  6.82974382E+00
  57   57   57     Y    39  --   1.02915271E+02  3.68410516E+01  1.60386651E+00  9.05289846E+00
  58   58   58     Y    39  --   1.04444974E+02  3.63814145E+01  1.28904943E+00  9.04861306E+00
  59   59   59     Y    39  --   1.03194713E+02  3.54535371E+01 -1.83730871E+00  9.05510830E+00
  60   60   60     Y    39  --   1.04083998E+02  3.58674713E+01 -1.79782461E-01  9.05262427E+00
  61   61   61     La   57  --   1.46056747E+02  5.32171411E+01 -3.32632978E+00  9.12687408E+00
  62   62   62     La   57  --   1.42584324E+02  5.39265733E+01  1.14987563E+00  9.15511441E+00
  63   63   63     La   57  --   1.42117503E+02  5.80711509E+01 -3.73713145E+00  8.96596169E+00
  64   64   64     La   57  --   1.45170395E+02  5.46294969E+01 -2.37445657E+00  9.13045739E+00
  65    --   --    ??   --  --   5.21276925E+00  1.64833928E-04  9.95139249E-02  1.54739720E-04
  66    --   --    ??   --  --   5.78094798E+00  1.18422926E-04  7.51363608E-03  1.11162954E-04
  67    --   --    ??   --  --   6.50959770E+00  5.25771478E-05 -5.61723618E-05  4.49339899E-05
  68    --   --    ??   --  --   6.84647286E+00  3.71693994E-05  1.70239121E-04  3.22323855E-05
  69    --   --    ??   --  --   7.49474393E+00  2.35430438E-05  1.99349876E-01  1.81180515E-05
  70    --   --    ??   --  --   7.31318777E+00  2.21517330E-05 -3.03078111E-01  1.88999500E-05
  71    --   --    ??   --  --   1.11088283E+01  2.76200612E-05  1.21015089E-04  2.41620391E-05
  72    --   --    ??   --  --   1.14096321E+01  2.46666643E-05  2.99546209E-04  2.03116076E-05
  73    --   --    ??   --  --   3.71224092E+00  9.15267887E-06 -6.08562513E-05  7.21204919E-06
  74    --   --    ??   --  --   7.69016593E+00  1.59362481E-05  1.39207596E-02  1.36391555E-05
  75    --   --    ??   --  --   3.10930848E-01  6.18848907E-07 -2.03729669E-02  4.08330447E-07
  76    --   --    ??   --  --   5.17098957E-02  1.03895215E-07  2.56647385E-07  8.06499031E-08
  77    --   --    ??   --  --   1.71996934E-01  2.29847217E-07 -3.55803896E-02  1.77976677E-07
------------------------------------------------------------------------------------------------
  Sum                            1.35608510E+04  2.05595713E+03 -4.11090675E-11  5.11999998E+02
```

The error bar is the root of the sum of the squares of the two changes in each element's mean. It covers the settings and the choice between these two functionals, and not the choice of how to divide space.

| Element | First run (e) | Lighter settings (e) | HSE06 (e) | ± |
| --- | --- | --- | --- | --- |
| Li | +0.908 | +0.908 | +0.901 | 0.007 |
| La | +1.870 | +1.873 | +1.905 | 0.033 |
| Y | +1.929 | +1.931 | +1.948 | 0.016 |
| Ge | +0.976 | +0.973 | +1.018 | 0.045 |
| Se | -0.757 | -0.757 | -0.776 | 0.019 |
| Cl | -0.821 | -0.820 | -0.823 | 0.003 |

Hirshfeld's rule divides space otherwise. It shares the density at each point among the atoms in proportion to their free, neutral densities, and usually gives smaller charges. Here it was applied to the smooth valence density of the first run.

```
* Integrated atomic properties
# Integrable properties 1 to 4
# Id   cp   ncp   Name  Z   mult     Volume            Pop             Lap          electrons
  1    1    1      Li   3   --   3.93707390E+02  2.74564244E+00  1.29289052E+00  2.73159719E+00
  2    2    2      Li   3   --   1.27174115E+02  2.90256100E+00  1.60346033E+00  2.88091528E+00
  3    3    3      Li   3   --   1.11163768E+02  2.91175051E+00  1.35953121E+00  2.88306759E+00
  4    4    4      Li   3   --   3.78768100E+02  2.74892995E+00  1.30372294E+00  2.73488174E+00
  5    5    5      Cl   17  --   1.72532640E+02  1.73109083E+01 -1.24389416E+00  7.27258492E+00
  6    6    6      Cl   17  --   1.76786846E+02  1.70487347E+01 -1.35483740E+00  7.19059557E+00
  7    7    7      Cl   17  --   2.03492407E+02  1.74340385E+01 -1.34179066E+00  7.19016158E+00
  8    8    8      Cl   17  --   1.98389072E+02  1.91040837E+01 -1.34060262E+00  7.18893754E+00
  9    9    9      Ge   32  --   1.46167445E+02  3.08651703E+01  6.28899361E-01  1.36981702E+01
  10   10   10     Ge   32  --   1.45725348E+02  3.06914386E+01  6.53733744E-01  1.36981437E+01
  11   11   11     Ge   32  --   1.56002917E+02  3.06489087E+01  6.51859664E-01  1.36848541E+01
  12   12   12     Ge   32  --   1.54981861E+02  3.06984431E+01  6.63655670E-01  1.36869897E+01
  13   13   13     Ge   32  --   1.80937057E+02  3.12763644E+01  6.75620702E-01  1.36832623E+01
  14   14   14     Ge   32  --   1.55210288E+02  3.08094289E+01  6.73985047E-01  1.36789432E+01
  15   15   15     Ge   32  --   1.74647478E+02  3.05789964E+01  7.04258000E-01  1.36902553E+01
  16   16   16     Ge   32  --   1.75680487E+02  3.07432333E+01  6.92478464E-01  1.36881862E+01
  17   17   17     Ge   32  --   1.75822005E+02  3.11291980E+01  6.96544911E-01  1.36923140E+01
  18   18   18     Ge   32  --   1.76986592E+02  3.17330007E+01  6.75999974E-01  1.36900251E+01
  19   19   19     Ge   32  --   1.54315220E+02  3.22014248E+01  6.46129350E-01  1.36807342E+01
  20   20   20     Ge   32  --   1.79369526E+02  3.06601110E+01  7.35539012E-01  1.36862459E+01
  21   21   21     Se   34  --   2.10366542E+02  3.32822035E+01 -6.72265069E-01  6.08249017E+00
  22   22   22     Se   34  --   1.87736164E+02  3.75199059E+01 -5.46377161E-01  6.07803577E+00
  23   23   23     Se   34  --   2.32100080E+02  3.46600382E+01 -7.22849961E-01  6.08518510E+00
  24   24   24     Se   34  --   2.07700837E+02  3.46126083E+01 -8.41640558E-01  6.08442540E+00
  25   25   25     Se   34  --   2.22341398E+02  3.33137713E+01 -6.95407733E-01  6.08173134E+00
  26   26   26     Se   34  --   1.66192866E+02  3.27709202E+01 -9.45453135E-01  6.08735895E+00
  27   27   27     Se   34  --   1.63296732E+02  3.56453624E+01 -1.17876421E+00  6.19031866E+00
  28   28   28     Se   34  --   1.65185013E+02  3.41711202E+01 -1.17671123E+00  6.18838679E+00
  29   29   29     Se   34  --   2.02722836E+02  3.50335882E+01 -1.00371983E+00  6.20445033E+00
  30   30   30     Se   34  --   2.49812089E+02  3.31237768E+01 -9.08949526E-01  6.20917543E+00
  31   31   31     Se   34  --   1.96840721E+02  3.40053193E+01 -1.02824022E+00  6.21535635E+00
  32   32   32     Se   34  --   1.98022672E+02  3.85104496E+01 -1.08186790E+00  6.21355443E+00
  33   33   33     Se   34  --   1.87701410E+02  3.43984246E+01 -9.27619430E-01  6.20182797E+00
  34   34   34     Se   34  --   1.91488920E+02  3.61019067E+01 -9.67169688E-01  6.19705393E+00
  35   35   35     Se   34  --   2.00815400E+02  3.28424158E+01 -9.35421681E-01  6.20367516E+00
  36   36   36     Se   34  --   2.64501755E+02  3.28450619E+01 -9.21009967E-01  6.20865202E+00
  37   37   37     Se   34  --   2.07476733E+02  3.28855711E+01 -8.82788843E-01  6.22953708E+00
  38   38   38     Se   34  --   2.08371339E+02  3.32375939E+01 -8.88632080E-01  6.23066461E+00
  39   39   39     Se   34  --   2.14644776E+02  3.32501845E+01 -6.95712320E-01  6.08129649E+00
  40   40   40     Se   34  --   2.64210156E+02  3.28920088E+01 -6.64514576E-01  6.09042497E+00
  41   41   41     Se   34  --   1.78427850E+02  3.26741036E+01 -6.72263741E-01  6.08495818E+00
  42   42   42     Se   34  --   2.08152934E+02  3.36965336E+01 -7.71968643E-01  6.08904825E+00
  43   43   43     Se   34  --   2.23470135E+02  3.33117031E+01 -7.17664570E-01  6.08196373E+00
  44   44   44     Se   34  --   2.64635230E+02  3.33875837E+01 -6.70710883E-01  6.09108260E+00
  45   45   45     Se   34  --   2.36678713E+02  3.36913296E+01 -9.23430106E-01  6.20329988E+00
  46   46   46     Se   34  --   2.29832569E+02  3.31486134E+01 -9.12601431E-01  6.20383491E+00
  47   47   47     Se   34  --   2.47937662E+02  3.29045317E+01 -9.05097856E-01  6.20930534E+00
  48   48   48     Se   34  --   1.97642155E+02  3.47266991E+01 -1.00947901E+00  6.20408288E+00
  49   49   49     Se   34  --   2.49001305E+02  3.43046079E+01 -9.22351857E-01  6.20246664E+00
  50   50   50     Se   34  --   2.51017801E+02  3.75339740E+01 -9.61594266E-01  6.20395970E+00
  51   51   51     Se   34  --   2.48570496E+02  3.36075807E+01 -9.28311908E-01  6.20714783E+00
  52   52   52     Se   34  --   2.35223243E+02  3.83741237E+01 -9.74634230E-01  6.21109487E+00
  53   53   53     Se   34  --   2.53880766E+02  3.38077859E+01 -9.22387556E-01  6.21238453E+00
  54   54   54     Se   34  --   1.97328798E+02  3.32687959E+01 -9.28407334E-01  6.20802251E+00
  55   55   55     Se   34  --   2.31179978E+02  3.30464776E+01 -9.13675351E-01  6.21040731E+00
  56   56   56     Se   34  --   2.30375327E+02  3.32437474E+01 -9.18260528E-01  6.21102076E+00
  57   57   57     Y    39  --   1.95963801E+02  4.11138905E+01  2.68248095E+00  1.06859542E+01
  58   58   58     Y    39  --   2.23538405E+02  3.72476700E+01  2.67594056E+00  1.06801070E+01
  59   59   59     Y    39  --   2.10878994E+02  3.75113726E+01  2.70517492E+00  1.06859469E+01
  60   60   60     Y    39  --   2.21226486E+02  3.73184780E+01  2.67281807E+00  1.06874809E+01
  61   61   61     La   57  --   2.78077560E+02  5.84114090E+01  3.04411473E+00  1.07553699E+01
  62   62   62     La   57  --   2.68449088E+02  5.52216983E+01  3.03092798E+00  1.07797822E+01
  63   63   63     La   57  --   3.25862768E+02  5.51065678E+01  3.50024695E+00  1.06342894E+01
  64   64   64     La   57  --   2.74109927E+02  5.64945272E+01  3.04906617E+00  1.07625224E+01
------------------------------------------------------------------------------------------------
  Sum                            1.35608510E+04  2.06249840E+03  3.18924886E-10  5.11999999E+02
```

critic2 took 62.2 s, reading the grids included, with 16 threads (AMD EPYC).

| Element | Valence | Mean N | Hirshfeld charge (e) | Bader charge (e) |
| --- | --- | --- | --- | --- |
| Li | 3 | 2.808 | +0.192 | +0.908 |
| La | 11 | 10.733 | +0.267 | +1.870 |
| Y | 11 | 10.685 | +0.315 | +1.929 |
| Ge | 14 | 13.688 | +0.312 | +0.976 |
| Se | 6 | 6.167 | -0.167 | -0.757 |
| Cl | 7 | 7.211 | -0.211 | -0.821 |

The nominal charges are oxidation states that were assumed with the composition, and not calculated, so they need not be this structure's. Against them the mean Bader charges are Li +0.91 for +1 (91%), La +1.87 for +3 (62%), Y +1.93 for +3 (64%), Ge +0.98 for +4 (24%), Se -0.76 for -2 (38%) and Cl -0.82 for -1 (82%).

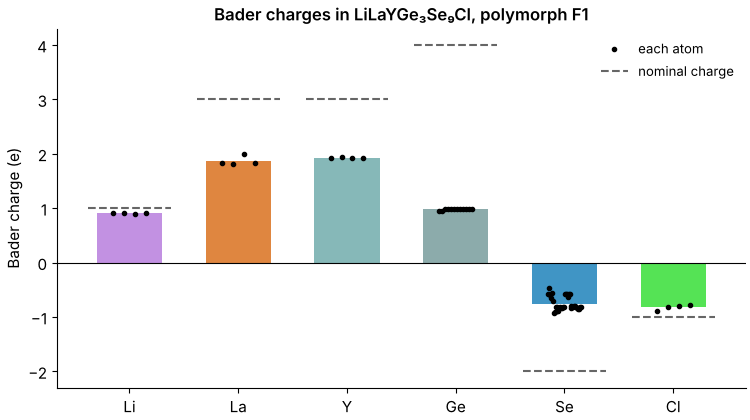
Ordering F1-4 (P1). The Bader charge of each atom (dots) and each element's mean (bars), with the assumed nominal charges (dashed).

Neighbours are pairs with no third atom in the sphere that they span, and within 1.2 times either atom's nearest distance, with each distance scaled by the two covalent radii. A contact with under a fifth of the density of the densest one between the same elements is left out, as is one whose line dips twice. Along each pair's straight line the density of all electrons was interpolated, and its least value found. That lies close to the bond critical point of an unbent bond. It is low where closed shells touch, and higher where electrons are shared. Its place divides the distance into two radii.

| Pair | Distance (Å) | In the cell | Least density (e/Å³) | First radius (Å) | Second radius (Å) |
| --- | --- | --- | --- | --- | --- |
| Ge4–Se17 | 2.288 | 1 | 0.677 | 1.08 | 1.21 |
| Ge3–Se18 | 2.292 | 1 | 0.673 | 1.08 | 1.21 |
| Ge6–Se12 | 2.298 | 1 | 0.668 | 1.08 | 1.22 |
| Ge11–Se11 | 2.301 | 1 | 0.665 | 1.08 | 1.22 |
| Ge1–Se9 | 2.314 | 1 | 0.650 | 1.09 | 1.23 |
| Ge2–Se28 | 2.315 | 1 | 0.650 | 1.09 | 1.23 |
| Ge6–Se14 | 2.315 | 1 | 0.655 | 1.06 | 1.25 |
| Ge5–Se29 | 2.318 | 1 | 0.651 | 1.09 | 1.23 |
| Ge7–Se27 | 2.319 | 1 | 0.652 | 1.07 | 1.25 |
| Ge8–Se10 | 2.319 | 1 | 0.652 | 1.09 | 1.23 |
| Ge12–Se30 | 2.320 | 1 | 0.649 | 1.09 | 1.23 |
| Ge5–Se31 | 2.321 | 1 | 0.648 | 1.09 | 1.23 |
| Ge9–Se36 | 2.321 | 1 | 0.645 | 1.07 | 1.25 |
| Ge10–Se35 | 2.324 | 1 | 0.642 | 1.09 | 1.23 |
| Ge11–Se13 | 2.324 | 1 | 0.646 | 1.07 | 1.25 |
| Ge8–Se25 | 2.325 | 1 | 0.640 | 1.09 | 1.23 |
| Ge3–Se15 | 2.329 | 1 | 0.640 | 1.07 | 1.26 |
| Ge12–Se32 | 2.331 | 1 | 0.640 | 1.10 | 1.24 |
| Ge4–Se34 | 2.333 | 1 | 0.637 | 1.10 | 1.24 |
| Ge10–Se16 | 2.335 | 1 | 0.635 | 1.10 | 1.24 |
| Ge7–Se26 | 2.336 | 1 | 0.629 | 1.07 | 1.26 |
| Ge9–Se33 | 2.340 | 1 | 0.631 | 1.08 | 1.26 |
| Ge1–Se8 | 2.368 | 1 | 0.597 | 1.09 | 1.28 |
| Ge2–Se7 | 2.372 | 1 | 0.594 | 1.09 | 1.28 |
| Ge2–Se2 | 2.411 | 1 | 0.568 | 1.11 | 1.30 |
| Ge1–Se2 | 2.413 | 1 | 0.567 | 1.11 | 1.30 |
| Ge2–Se5 | 2.426 | 1 | 0.551 | 1.12 | 1.31 |
| Ge1–Se23 | 2.427 | 1 | 0.549 | 1.12 | 1.31 |
| Ge9–Se1 | 2.438 | 1 | 0.543 | 1.12 | 1.32 |
| Ge6–Se21 | 2.442 | 1 | 0.539 | 1.12 | 1.32 |
| Ge11–Se21 | 2.442 | 1 | 0.538 | 1.12 | 1.32 |
| Ge9–Se24 | 2.444 | 1 | 0.537 | 1.12 | 1.32 |
| Ge10–Se19 | 2.446 | 1 | 0.535 | 1.13 | 1.32 |
| Ge12–Se3 | 2.449 | 1 | 0.533 | 1.13 | 1.32 |
| Ge10–Se24 | 2.450 | 1 | 0.532 | 1.13 | 1.32 |
| Ge5–Se3 | 2.452 | 1 | 0.530 | 1.13 | 1.32 |
| Ge7–Se20 | 2.453 | 1 | 0.529 | 1.13 | 1.32 |
| Ge8–Se20 | 2.454 | 1 | 0.529 | 1.13 | 1.33 |
| Ge4–Se1 | 2.456 | 1 | 0.526 | 1.13 | 1.33 |
| Ge3–Se19 | 2.458 | 1 | 0.523 | 1.13 | 1.33 |
| Ge12–Se22 | 2.458 | 1 | 0.524 | 1.11 | 1.35 |
| Ge11–Se22 | 2.461 | 1 | 0.520 | 1.11 | 1.35 |
| Ge5–Se4 | 2.471 | 1 | 0.512 | 1.11 | 1.36 |
| Ge7–Se5 | 2.472 | 1 | 0.512 | 1.14 | 1.33 |
| Ge8–Se23 | 2.475 | 1 | 0.508 | 1.14 | 1.34 |
| Ge4–Se6 | 2.476 | 1 | 0.506 | 1.11 | 1.36 |
| Ge6–Se4 | 2.481 | 1 | 0.501 | 1.12 | 1.36 |
| Ge3–Se6 | 2.486 | 1 | 0.497 | 1.12 | 1.37 |
| La3–Cl4 | 2.768 | 1 | 0.328 | 1.38 | 1.38 |
| La3–Cl3 | 2.778 | 1 | 0.322 | 1.39 | 1.39 |
| La3–Cl2 | 2.818 | 1 | 0.295 | 1.41 | 1.41 |
| Y3–Se34 | 2.866 | 1 | 0.275 | 1.32 | 1.55 |
| Y1–Se13 | 2.875 | 1 | 0.271 | 1.32 | 1.55 |
| Y3–Se33 | 2.881 | 1 | 0.266 | 1.33 | 1.56 |
| Y4–Se33 | 2.898 | 1 | 0.257 | 1.33 | 1.56 |
| Y1–Se14 | 2.900 | 1 | 0.257 | 1.33 | 1.57 |
| Y3–Se26 | 2.901 | 1 | 0.251 | 1.33 | 1.57 |
| Y1–Se34 | 2.905 | 1 | 0.251 | 1.34 | 1.57 |
| Y2–Se10 | 2.907 | 1 | 0.253 | 1.34 | 1.57 |
| Y3–Se13 | 2.908 | 1 | 0.253 | 1.34 | 1.57 |
| Y4–Se32 | 2.909 | 1 | 0.252 | 1.34 | 1.57 |
| Y2–Se27 | 2.910 | 1 | 0.252 | 1.34 | 1.57 |
| Y3–Se32 | 2.915 | 1 | 0.247 | 1.34 | 1.57 |
| Y4–Se16 | 2.921 | 1 | 0.246 | 1.34 | 1.58 |
| Y2–Se35 | 2.922 | 1 | 0.241 | 1.34 | 1.58 |
| Y2–Se36 | 2.924 | 1 | 0.239 | 1.35 | 1.58 |
| Y3–Se7 | 2.927 | 1 | 0.220 | 1.35 | 1.58 |
| Y1–Se15 | 2.928 | 1 | 0.239 | 1.35 | 1.58 |
| Y2–Se29 | 2.932 | 1 | 0.239 | 1.35 | 1.58 |
| Y2–Se30 | 2.942 | 1 | 0.235 | 1.35 | 1.59 |
| Y4–Se31 | 2.952 | 1 | 0.232 | 1.36 | 1.59 |
| Y4–Se26 | 2.963 | 1 | 0.223 | 1.36 | 1.60 |
| Y1–Se7 | 2.965 | 1 | 0.221 | 1.36 | 1.60 |
| Y4–Se25 | 2.969 | 1 | 0.220 | 1.37 | 1.60 |
| Y1–Se8 | 2.984 | 1 | 0.214 | 1.37 | 1.61 |
| Y1–Se21 | 3.180 | 1 | 0.145 | 1.43 | 1.75 |
| Y2–Se20 | 3.251 | 1 | 0.126 | 1.46 | 1.79 |
| Y3–Se1 | 3.285 | 1 | 0.118 | 1.48 | 1.81 |
| Y4–Se24 | 3.305 | 1 | 0.113 | 1.49 | 1.82 |
| Y4–Se3 | 3.475 | 1 | 0.077 | 1.53 | 1.95 |
| Y1–Se6 | 3.613 | 1 | 0.057 | 1.59 | 2.02 |
| La2–Se15 | 3.005 | 1 | 0.270 | 1.47 | 1.53 |
| La2–Se16 | 3.018 | 1 | 0.263 | 1.48 | 1.54 |
| La1–Se18 | 3.029 | 1 | 0.256 | 1.48 | 1.54 |
| La2–Se14 | 3.029 | 1 | 0.259 | 1.48 | 1.54 |
| La2–Se31 | 3.036 | 1 | 0.255 | 1.49 | 1.55 |
| La4–Se17 | 3.037 | 1 | 0.251 | 1.49 | 1.55 |
| La1–Se12 | 3.039 | 1 | 0.247 | 1.49 | 1.55 |
| La4–Se11 | 3.051 | 1 | 0.240 | 1.49 | 1.56 |
| La1–Se10 | 3.056 | 1 | 0.247 | 1.50 | 1.56 |
| La2–Se25 | 3.056 | 1 | 0.243 | 1.50 | 1.56 |
| La2–Se8 | 3.059 | 1 | 0.223 | 1.50 | 1.56 |
| La4–Se27 | 3.062 | 1 | 0.243 | 1.50 | 1.56 |
| La1–Se29 | 3.064 | 1 | 0.243 | 1.50 | 1.56 |
| La4–Se28 | 3.067 | 1 | 0.223 | 1.50 | 1.56 |
| La1–Se9 | 3.070 | 1 | 0.222 | 1.50 | 1.57 |
| La4–Se30 | 3.071 | 1 | 0.240 | 1.50 | 1.57 |
| La1–Se35 | 3.120 | 1 | 0.215 | 1.53 | 1.59 |
| La3–Se8 | 3.123 | 1 | 0.204 | 1.53 | 1.59 |
| La4–Se36 | 3.128 | 1 | 0.211 | 1.53 | 1.60 |
| La3–Se28 | 3.142 | 1 | 0.197 | 1.54 | 1.60 |
| La3–Se7 | 3.147 | 1 | 0.193 | 1.54 | 1.60 |
| La3–Se9 | 3.171 | 1 | 0.187 | 1.55 | 1.62 |
| La4–Se5 | 3.355 | 1 | 0.137 | 1.61 | 1.74 |
| La4–Se22 | 3.365 | 1 | 0.131 | 1.62 | 1.75 |
| La2–Se19 | 3.378 | 1 | 0.132 | 1.62 | 1.76 |
| La1–Se23 | 3.386 | 1 | 0.129 | 1.63 | 1.76 |
| La1–Se4 | 3.487 | 1 | 0.100 | 1.67 | 1.81 |
| La2–Se4 | 3.527 | 1 | 0.092 | 1.69 | 1.83 |
| Li1–Cl1 | 2.263 | 1 | 0.169 | 0.77 | 1.49 |
| Li4–Cl1 | 2.271 | 1 | 0.166 | 0.77 | 1.50 |
| Li1–Cl4 | 2.319 | 1 | 0.143 | 0.79 | 1.53 |
| Li4–Cl3 | 2.324 | 1 | 0.142 | 0.79 | 1.53 |
| Li2–Cl1 | 2.350 | 1 | 0.135 | 0.80 | 1.55 |
| Li1–Cl2 | 2.363 | 1 | 0.129 | 0.80 | 1.56 |
| Li4–Cl2 | 2.365 | 1 | 0.129 | 0.80 | 1.56 |
| Li2–Cl3 | 2.605 | 1 | 0.072 | 0.86 | 1.75 |
| Li2–Cl4 | 2.655 | 1 | 0.064 | 0.88 | 1.78 |
| La3–Ge1 | 3.685 | 1 | 0.078 | 1.77 | 1.92 |
| La3–Ge2 | 3.693 | 1 | 0.077 | 1.77 | 1.92 |
| Y3–Y4 | 3.781 | 1 | 0.074 | 1.89 | 1.89 |
| Y1–Y3 | 3.834 | 1 | 0.075 | 1.92 | 1.92 |
| Li3–Se12 | 2.714 | 1 | 0.083 | 0.87 | 1.85 |
| Li3–Se17 | 2.715 | 1 | 0.087 | 0.87 | 1.85 |
| Li3–Se18 | 2.716 | 1 | 0.086 | 0.87 | 1.85 |
| Li3–Se11 | 2.731 | 1 | 0.080 | 0.87 | 1.86 |
| Li2–Se11 | 2.777 | 1 | 0.066 | 0.89 | 1.89 |
| Li2–Se12 | 2.850 | 1 | 0.056 | 0.91 | 1.94 |
| Li3–Se6 | 3.103 | 1 | 0.036 | 0.99 | 2.11 |
| La2–Y4 | 3.856 | 1 | 0.066 | 2.01 | 1.85 |
| La2–Y1 | 3.907 | 1 | 0.067 | 1.99 | 1.91 |
| La4–Y2 | 4.007 | 1 | 0.064 | 2.00 | 2.00 |
| La1–Y2 | 4.015 | 1 | 0.065 | 2.01 | 2.01 |
| Li2–La3 | 3.806 | 1 | 0.040 | 1.03 | 2.78 |
| Li3–La4 | 3.848 | 1 | 0.046 | 1.08 | 2.77 |
| Li3–La1 | 3.852 | 1 | 0.047 | 1.04 | 2.81 |

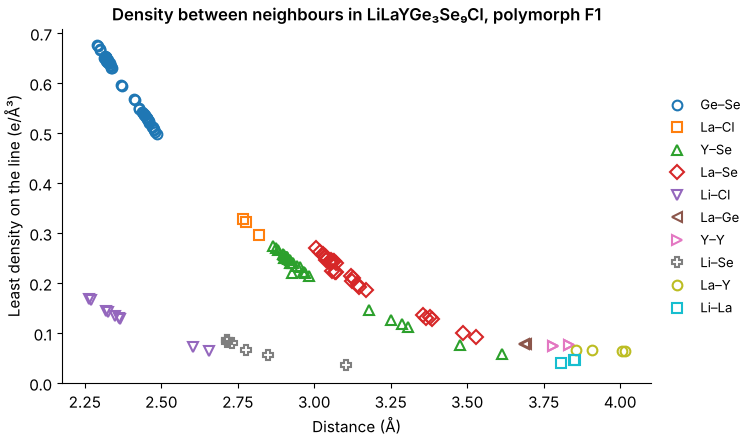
Ordering F1-4 (P1). The least electron density on the straight line between each pair of neighbours, against their distance.

This is the density in e/Å³ along the densest contact of each pair of elements, against the share of the way from the first atom to the second.

| Share | Ge–Se, 2.29 Å | La–Cl, 2.77 Å | Y–Se, 2.87 Å | La–Se, 3.00 Å | Li–Cl, 2.26 Å | La–Ge, 3.69 Å | Y–Y, 3.83 Å | Li–Se, 2.72 Å | La–Y, 3.91 Å | Li–La, 3.85 Å |
| --- | --- | --- | --- | --- | --- | --- | --- | --- | --- | --- |
| 0.15 | 32.2 | 23.2 | 8.53 | 16.2 | 2.54 | 6.2 | 3.82 | 1.32 | 4.86 | 0.283 |
| 0.20 | 10.3 | 6.16 | 3.88 | 4.35 | 0.874 | 2.27 | 1.69 | 0.388 | 1.93 | 0.0748 |
| 0.25 | 3.44 | 2.7 | 2.2 | 2.16 | 0.347 | 1.14 | 0.624 | 0.141 | 0.902 | 0.0482 |
| 0.30 | 1.48 | 1.61 | 1.13 | 1.26 | 0.191 | 0.531 | 0.234 | 0.0885 | 0.387 | 0.0477 |
| 0.35 | 0.902 | 0.961 | 0.578 | 0.718 | 0.171 | 0.238 | 0.116 | 0.093 | 0.171 | 0.0504 |
| 0.40 | 0.726 | 0.579 | 0.346 | 0.425 | 0.211 | 0.121 | 0.0838 | 0.12 | 0.0954 | 0.0527 |
| 0.45 | 0.681 | 0.386 | 0.277 | 0.297 | 0.29 | 0.083 | 0.0766 | 0.164 | 0.0722 | 0.0543 |
| 0.50 | 0.687 | 0.328 | 0.291 | 0.271 | 0.412 | 0.0789 | 0.0755 | 0.232 | 0.067 | 0.057 |
| 0.55 | 0.745 | 0.367 | 0.36 | 0.312 | 0.592 | 0.0932 | 0.0765 | 0.331 | 0.068 | 0.0658 |
| 0.60 | 0.853 | 0.496 | 0.477 | 0.409 | 0.849 | 0.124 | 0.0835 | 0.476 | 0.0755 | 0.0944 |
| 0.65 | 1.04 | 0.729 | 0.658 | 0.572 | 1.19 | 0.176 | 0.115 | 0.684 | 0.104 | 0.181 |
| 0.70 | 1.45 | 1.09 | 0.919 | 0.818 | 1.6 | 0.267 | 0.234 | 0.985 | 0.211 | 0.416 |
| 0.75 | 2.86 | 1.57 | 1.37 | 1.22 | 1.99 | 0.445 | 0.623 | 1.57 | 0.567 | 0.956 |
| 0.80 | 8.67 | 2.04 | 2.93 | 2.4 | 2.74 | 0.995 | 1.69 | 3.74 | 1.58 | 2.01 |
| 0.85 | 31.7 | 3.53 | 11.8 | 9.38 | 8.44 | 4.07 | 3.82 | 15.3 | 3.67 | 5.14 |

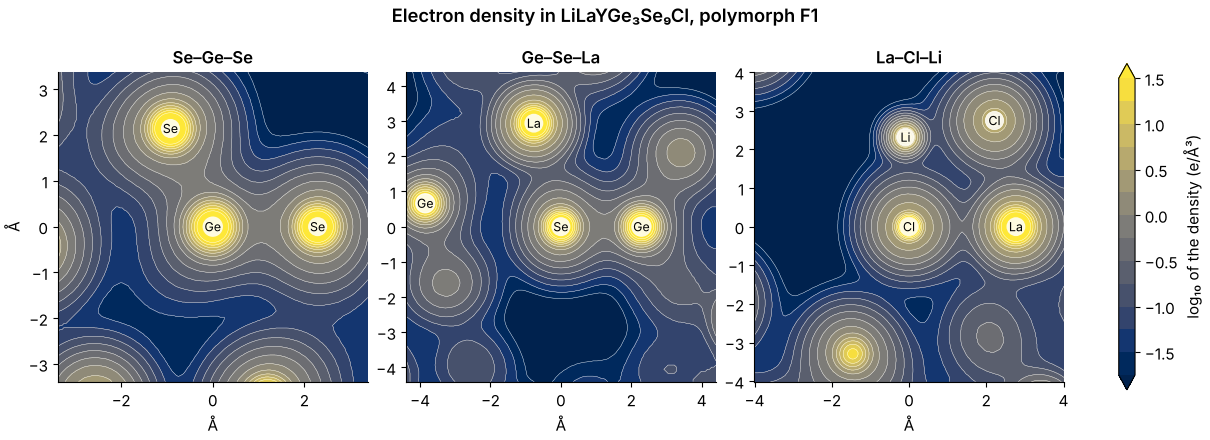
Ordering F1-4 (P1). The density of all electrons in planes through Se–Ge–Se, Ge–Se–La and La–Cl–Li, with contours a quarter of a decade apart. Atoms within 0.35 Å of a plane are labelled.

The electron localisation function, ELF, is near 1 where electrons pair, 0.5 in a uniform gas, and near 0 between closed shells. It was found from the smooth valence orbitals on a grid of 80×80×96 points, so it is only qualitative near a nucleus, and means nothing inside the cores. These are its values along the same lines.

| Share | Ge–Se | La–Cl | Y–Se | La–Se | Li–Cl | La–Ge | Y–Y | Li–Se | La–Y | Li–La |
| --- | --- | --- | --- | --- | --- | --- | --- | --- | --- | --- |
| 0.25 | 0.16 | 0.88 | 0.68 | 0.89 | 0.15 | 0.86 | 0.43 | 0.01 | 0.80 | 0.02 |
| 0.30 | 0.29 | 0.87 | 0.59 | 0.85 | 0.03 | 0.69 | 0.15 | 0.01 | 0.50 | 0.06 |
| 0.35 | 0.39 | 0.78 | 0.40 | 0.71 | 0.05 | 0.31 | 0.04 | 0.11 | 0.14 | 0.09 |
| 0.40 | 0.51 | 0.53 | 0.22 | 0.43 | 0.30 | 0.08 | 0.04 | 0.47 | 0.05 | 0.09 |
| 0.45 | 0.65 | 0.27 | 0.22 | 0.26 | 0.66 | 0.04 | 0.07 | 0.76 | 0.04 | 0.08 |
| 0.50 | 0.75 | 0.22 | 0.45 | 0.32 | 0.81 | 0.06 | 0.08 | 0.84 | 0.06 | 0.06 |
| 0.55 | 0.78 | 0.40 | 0.74 | 0.57 | 0.86 | 0.11 | 0.07 | 0.88 | 0.06 | 0.04 |
| 0.60 | 0.78 | 0.67 | 0.86 | 0.78 | 0.88 | 0.19 | 0.04 | 0.89 | 0.04 | 0.06 |
| 0.65 | 0.75 | 0.82 | 0.89 | 0.87 | 0.88 | 0.29 | 0.04 | 0.90 | 0.04 | 0.19 |
| 0.70 | 0.70 | 0.86 | 0.89 | 0.89 | 0.86 | 0.33 | 0.14 | 0.90 | 0.13 | 0.56 |
| 0.75 | 0.63 | 0.86 | 0.87 | 0.88 | 0.82 | 0.29 | 0.43 | 0.87 | 0.42 | 0.82 |

| Pair | Mean ELF where the density is least |
| --- | --- |
| Ge–Se | 0.69 |
| La–Cl | 0.21 |
| Y–Se | 0.20 |
| La–Se | 0.22 |
| Li–Cl | 0.03 |
| La–Ge | 0.05 |
| Y–Y | 0.08 |
| Li–Se | 0.02 |
| La–Y | 0.06 |
| Li–La | 0.03 |

Its maxima above 0.6 that lie over 0.45 Å from every nucleus mark bonding pairs, lone pairs, or the closed outer shell of an anion or a cation. One this close to a heavy atom can lie inside its core. In a void with almost no density the function is unreliable. Those over 0.5 Å beyond the nearest atom's covalent radius aren't listed. This is the highest beside each site.

| Nearest site | ELF | Fractional position | Distance (Å) | Next nearest | Its distance (Å) |
| --- | --- | --- | --- | --- | --- |
| Li4 | 0.97 | 0.038 0.025 0.625 | 1.75 | Cl3 | 2.56 |
| Se20 | 0.94 | 0.988 0.362 0.927 | 0.85 | Ge7 | 2.84 |
| Se5 | 0.94 | 0.988 0.362 0.177 | 0.88 | Ge2 | 2.85 |
| Se24 | 0.94 | 0.650 0.025 0.927 | 0.91 | Ge9 | 2.86 |
| Se2 | 0.94 | 0.938 0.412 0.427 | 0.87 | Ge1 | 2.72 |
| Se21 | 0.94 | 0.362 0.612 0.427 | 0.84 | Ge6 | 2.80 |
| Se1 | 0.94 | 0.650 0.025 0.177 | 0.86 | Ge4 | 2.85 |
| Se23 | 0.94 | 0.988 0.362 0.667 | 0.88 | Ge1 | 2.83 |
| Se19 | 0.94 | 0.650 0.025 0.677 | 0.88 | Ge10 | 2.88 |
| Se3 | 0.93 | 0.338 0.612 0.927 | 0.90 | Ge12 | 2.86 |
| Se22 | 0.93 | 0.400 0.662 0.177 | 0.89 | Ge12 | 2.86 |
| Se26 | 0.93 | 0.850 0.762 0.042 | 0.83 | Ge7 | 2.66 |
| Se25 | 0.93 | 0.850 0.775 0.812 | 0.93 | Ge8 | 2.75 |
| Se35 | 0.93 | 0.238 0.162 0.802 | 0.93 | Ge10 | 2.68 |
| Se36 | 0.93 | 0.238 0.162 0.052 | 0.93 | Ge9 | 2.70 |
| Se6 | 0.93 | 0.625 0.050 0.427 | 0.90 | Li2 | 2.32 |
| Se34 | 0.93 | 0.375 0.850 0.302 | 0.92 | Ge4 | 2.74 |
| Se33 | 0.93 | 0.375 0.850 0.052 | 0.85 | Ge9 | 2.75 |
| Se13 | 0.93 | 0.800 0.412 0.281 | 0.87 | Ge11 | 2.82 |
| Se32 | 0.93 | 0.788 0.412 0.052 | 0.88 | Ge12 | 2.77 |
| Se29 | 0.93 | 0.612 0.225 0.812 | 0.87 | Ge5 | 2.74 |
| Se30 | 0.93 | 0.612 0.225 0.031 | 0.87 | Ge12 | 2.78 |
| Se15 | 0.93 | 0.375 0.850 0.531 | 0.87 | Ge3 | 2.75 |
| Se10 | 0.93 | 0.162 0.638 0.802 | 0.93 | Ge8 | 2.75 |
| Se16 | 0.93 | 0.362 0.862 0.812 | 0.91 | Ge10 | 2.74 |
| Se27 | 0.93 | 0.162 0.638 0.042 | 0.95 | Ge7 | 2.80 |
| Se18 | 0.92 | 0.238 0.162 0.531 | 0.90 | Ge3 | 2.70 |
| Se14 | 0.92 | 0.800 0.400 0.552 | 0.84 | Ge6 | 2.75 |
| Se31 | 0.92 | 0.788 0.400 0.823 | 0.88 | Ge5 | 2.72 |
| Se17 | 0.92 | 0.238 0.162 0.312 | 0.88 | Ge4 | 2.71 |
| Se4 | 0.92 | 0.412 0.662 0.667 | 0.87 | Ge6 | 2.85 |
| La2 | 0.92 | 0.600 0.662 0.677 | 0.80 | Se4 | 2.73 |
| Se11 | 0.92 | 0.638 0.225 0.333 | 0.93 | Li2 | 1.87 |
| Se12 | 0.92 | 0.625 0.225 0.583 | 0.88 | Ge6 | 2.71 |
| Se7 | 0.92 | 0.850 0.762 0.312 | 0.87 | La3 | 2.44 |
| La1 | 0.92 | 0.350 0.412 0.667 | 0.79 | Se4 | 2.69 |
| Se28 | 0.91 | 0.225 0.525 0.344 | 0.88 | Ge2 | 2.66 |
| Se9 | 0.91 | 0.150 0.638 0.583 | 0.86 | Ge1 | 2.68 |
| Se8 | 0.91 | 0.850 0.762 0.521 | 0.88 | La3 | 2.34 |
| Li1 | 0.91 | 0.012 0.050 0.208 | 1.73 | Cl4 | 2.62 |
| La4 | 0.91 | 0.350 0.412 0.188 | 0.80 | Se22 | 2.57 |
| La3 | 0.91 | 0.900 0.838 0.417 | 0.85 | Cl4 | 2.44 |
| Cl2 | 0.90 | 0.225 0.838 0.417 | 0.75 | Se21 | 2.82 |
| Cl3 | 0.90 | 0.838 0.988 0.583 | 0.76 | Li4 | 2.91 |
| Cl1 | 0.90 | 0.900 0.262 0.406 | 0.75 | Se2 | 2.66 |
| Cl4 | 0.90 | 0.825 0.988 0.260 | 0.78 | Se1 | 2.87 |
| Y3 | 0.77 | 0.612 0.675 0.177 | 0.63 | Se34 | 2.64 |
| Y4 | 0.76 | 0.612 0.662 0.927 | 0.67 | Se32 | 2.72 |
| Y1 | 0.76 | 0.612 0.662 0.427 | 0.59 | Se21 | 2.59 |
| Y2 | 0.76 | 0.350 0.388 0.927 | 0.64 | Se30 | 2.70 |

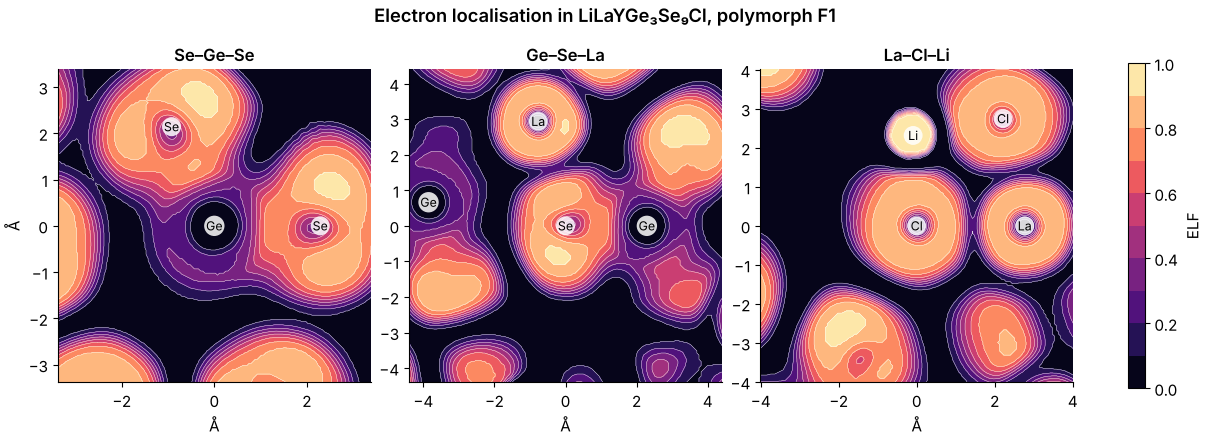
Ordering F1-4 (P1). The electron localisation function of the valence electrons in planes through Se–Ge–Se, Ge–Se–La and La–Cl–Li. Atoms within 0.35 Å of a plane are labelled, and values inside their cores mean nothing. Any specks or ragged edges where the density is low are numerical noise.

VASP averages an electron's electrostatic energy in the smooth density over a small sphere round each nucleus. Between atoms of one element, a lower energy tends to bind the core electrons more tightly. It isn't a core level, which also feels exchange and correlation, and the true shape of the atom's own shells inside its sphere. So calculated core levels can split by more or less. These are VASP's values in eV, with the atoms in order of atomic number.

```
 average (electrostatic) potential at core
       1 -44.4152       2 -44.2876       3 -44.4573       4 -44.4307       5-151.4523
       6-152.1563       7-152.0256       8-152.0200       9 -38.9732      10 -38.9886
      11 -38.8926      12 -38.9009      13 -38.9854      14 -38.9093      15 -38.9773
      16 -38.9659      17 -38.9507      18 -38.9392      19 -38.9073      20 -38.9779
      21 -61.3101      22 -61.1566      23 -61.3154      24 -61.3397      25 -61.4163
      26 -61.3042      27 -60.9179      28 -60.8789      29 -60.5237      30 -60.5001
      31 -60.4441      32 -60.4531      33 -60.5499      34 -60.5261      35 -60.5398
      36 -60.5542      37 -60.3296      38 -60.3237      39 -61.2825      40 -61.3416
      41 -61.2615      42 -61.3215      43 -61.3939      44 -61.3271      45 -60.6231
      46 -60.6834      47 -60.4991      48 -60.5318      49 -60.5636      50 -60.5497
      51 -60.5905      52 -60.6171      53 -60.5905      54 -60.5680      55 -60.5656
      56 -60.5788      57 -43.4786      58 -43.4569      59 -43.4911      60 -43.5346
      61-136.8169      62-136.7247      63-137.2139      64-136.7849
```

| Site | Energy at the core (eV) | Below the element's mean (eV) | Madelung potential of the Bader charges (V) | Of the nominal charges (V) |
| --- | --- | --- | --- | --- |
| Li1 | -44.415 | +0.02 | -9.24 | -13.90 |
| Li2 | -44.288 | -0.11 | -8.89 | -12.96 |
| Li3 | -44.457 | +0.06 | -6.07 | -8.02 |
| Li4 | -44.431 | +0.03 | -9.20 | -13.83 |
| La1 | -136.817 | -0.07 | -10.67 | -18.09 |
| La2 | -136.725 | -0.16 | -10.02 | -16.99 |
| La3 | -137.214 | +0.33 | -13.34 | -21.16 |
| La4 | -136.785 | -0.10 | -10.65 | -18.24 |
| Y1 | -43.479 | -0.01 | -11.18 | -18.35 |
| Y2 | -43.457 | -0.03 | -11.43 | -19.10 |
| Y3 | -43.491 | 0.00 | -11.28 | -18.67 |
| Y4 | -43.535 | +0.04 | -11.08 | -18.47 |
| Ge1 | -38.973 | +0.03 | -7.27 | -28.86 |
| Ge2 | -38.989 | +0.04 | -7.35 | -29.11 |
| Ge3 | -38.893 | -0.05 | -8.22 | -29.86 |
| Ge4 | -38.901 | -0.05 | -8.20 | -29.89 |
| Ge5 | -38.985 | +0.04 | -7.74 | -28.52 |
| Ge6 | -38.909 | -0.04 | -7.92 | -28.88 |
| Ge7 | -38.977 | +0.03 | -8.09 | -29.94 |
| Ge8 | -38.966 | +0.02 | -8.09 | -29.78 |
| Ge9 | -38.951 | 0.00 | -8.07 | -29.73 |
| Ge10 | -38.939 | -0.01 | -8.10 | -29.71 |
| Ge11 | -38.907 | -0.04 | -8.04 | -29.14 |
| Ge12 | -38.978 | +0.03 | -7.80 | -28.74 |
| Se1 | -61.310 | +0.50 | +5.45 | +20.28 |
| Se2 | -61.157 | +0.34 | +3.93 | +18.95 |
| Se3 | -61.315 | +0.50 | +5.75 | +20.29 |
| Se4 | -61.340 | +0.53 | +6.32 | +21.05 |
| Se5 | -61.416 | +0.60 | +5.24 | +19.88 |
| Se6 | -61.304 | +0.49 | +7.24 | +21.10 |
| Se7 | -60.918 | +0.10 | +10.60 | +22.97 |
| Se8 | -60.879 | +0.07 | +10.31 | +23.07 |
| Se9 | -60.524 | -0.29 | +8.05 | +20.19 |
| Se10 | -60.500 | -0.31 | +8.20 | +20.38 |
| Se11 | -60.444 | -0.37 | +8.77 | +20.62 |
| Se12 | -60.453 | -0.36 | +8.72 | +20.70 |
| Se13 | -60.550 | -0.26 | +8.85 | +21.78 |
| Se14 | -60.526 | -0.29 | +8.52 | +21.73 |
| Se15 | -60.540 | -0.27 | +8.17 | +20.18 |
| Se16 | -60.554 | -0.26 | +8.33 | +20.43 |
| Se17 | -60.330 | -0.48 | +7.43 | +18.66 |
| Se18 | -60.324 | -0.49 | +7.44 | +18.69 |
| Se19 | -61.282 | +0.47 | +5.30 | +20.41 |
| Se20 | -61.342 | +0.53 | +5.43 | +19.90 |
| Se21 | -61.261 | +0.45 | +5.55 | +20.18 |
| Se22 | -61.322 | +0.51 | +6.03 | +20.54 |
| Se23 | -61.394 | +0.58 | +5.40 | +20.20 |
| Se24 | -61.327 | +0.51 | +5.48 | +19.98 |
| Se25 | -60.623 | -0.19 | +8.01 | +20.30 |
| Se26 | -60.683 | -0.13 | +8.40 | +20.28 |
| Se27 | -60.499 | -0.31 | +8.16 | +20.18 |
| Se28 | -60.532 | -0.28 | +8.13 | +20.11 |
| Se29 | -60.564 | -0.25 | +8.32 | +21.53 |
| Se30 | -60.550 | -0.26 | +8.31 | +21.44 |
| Se31 | -60.590 | -0.22 | +8.59 | +22.05 |
| Se32 | -60.617 | -0.20 | +8.99 | +22.11 |
| Se33 | -60.590 | -0.22 | +8.85 | +20.65 |
| Se34 | -60.568 | -0.25 | +8.68 | +20.40 |
| Se35 | -60.566 | -0.25 | +8.01 | +20.00 |
| Se36 | -60.579 | -0.23 | +8.05 | +19.99 |
| Cl1 | -151.452 | -0.46 | +6.73 | +4.04 |
| Cl2 | -152.156 | +0.24 | +6.48 | +4.42 |
| Cl3 | -152.026 | +0.11 | +6.45 | +5.24 |
| Cl4 | -152.020 | +0.11 | +6.37 | +5.08 |

The Madelung potentials are Ewald sums over point charges at the other nuclei. A higher one binds electrons more tightly, but it leaves out the atom's own charge and the shapes of its neighbours, so it need not follow small shifts. Their energy, E = ½ Σ qV, is -4.12 eV per atom with the Bader charges and -26.61 with the nominal ones.

### Means over the orderings

The weights are scaled to add to one: 0.851 and 0.149. The spread is the weighted standard deviation.

| Element | Bader charge (e) | Spread between orderings (e) | Volume (Å³) |
| --- | --- | --- | --- |
| Li | +0.907 | 0.000 | 5.13 |
| La | +1.867 | 0.001 | 21.50 |
| Y | +1.934 | 0.002 | 15.40 |
| Ge | +0.975 | 0.000 | 15.92 |
| Se | -0.757 | 0.000 | 40.49 |
| Cl | -0.821 | 0.000 | 47.54 |

| Pair | Distance (Å) | Least density (e/Å³) | Orderings that have it |
| --- | --- | --- | --- |
| Ge–Se | 2.387 | 0.587 | F1-1 (P1) and F1-4 (P1) |
| La–Cl | 2.789 | 0.314 | F1-1 (P1) and F1-4 (P1) |
| Y–Se | 2.988 | 0.222 | F1-1 (P1) and F1-4 (P1) |
| La–Se | 3.147 | 0.208 | F1-1 (P1) and F1-4 (P1) |
| Li–Cl | 2.391 | 0.128 | F1-1 (P1) and F1-4 (P1) |
| La–Ge | 3.689 | 0.077 | F1-1 (P1) and F1-4 (P1) |
| Y–Y | 3.837 | 0.074 | F1-1 (P1) and F1-4 (P1) |
| Li–Se | 2.796 | 0.072 | F1-1 (P1) and F1-4 (P1) |
| La–La | 4.037 | 0.057 | F1-1 (P1) |
| Li–La | 3.802 | 0.045 | F1-1 (P1) and F1-4 (P1) |
| La–Y | 3.946 | 0.065 | F1-4 (P1) |

## Elastic constants of LiLaYGe3Se9Cl, polymorph F1

The elastic tensor says how hard the crystal is to deform in each way, and so whether it is mechanically stable, how stiff a polycrystal or a film of it would be, and how fast sound travels in it. It is found here by straining the cell a little, relaxing the atoms and reading the stress.

This polymorph has several orderings, and the values are for one of them: F1-1, 64 atoms in P1, standing for 84% of the weight at 300 K.

### The set-up

The calculations are in VASP, with the projector augmented-wave method, plane waves up to 600 eV and r²SCAN+rVV10. The cell has 64 atoms, and its k-mesh is 2×2×2, centred on Γ. There is no spin polarisation or spin–orbit coupling. Every distorted cell keeps that mesh and the same Fourier grids, of which the finer is 320×320×384, so that the errors of the grids cancel between cells. VASP calculates one fixed geometry at a time, which is called a point, and a quasi-Newton optimiser outside it moves the atoms between points, with a first guess at the curvatures that it corrects as it goes. The first point of a run starts from rough orbitals in PBE.

These settings move the minimum a little, so the cell was relaxed again, from where an earlier relaxation had ended, and then the atoms alone. The points' volumes were 2011.71, 1975.57, 2005.66, 2005.02, 2007.31, 2006.08, 2006.08, 2006.08, 2006.08, 2006.08, 2006.08, 2006.08, 2006.08, 2006.08, 2006.08, 2006.08, 2006.08, 2006.08, 2006.08, 2006.08 and 2006.08 Å³. A soft crystal's stress depends strongly on where its atoms sit, so the limit on forces is 3 meV/Å, or 6 after eight points. A relaxation that never meets its limits ends by calculating its best geometry again. VASP's input for the last of these points was:

```
ENCUT = 600
PREC = Normal
LASPH = True
GGA_COMPAT = False
LMAXMIX = 6
LREAL = False
ISIF = 2
ALGO = Normal
EDIFF = 3.2e-06
NELM = 100
NELMIN = 14
NBANDS = 314
ISMEAR = 0
SIGMA = 0.03
NGXF = 320
NGYF = 320
NGZF = 384
NGX = 80
NGY = 80
NGZ = 96
AMIX = 0.4
AMIX_MAG = 0.6
BMIX_MAG = 0.3
AMIN = 0.1
METAGGA = R2SCAN
LUSE_VDW = True
IVDW_NL = 2
BPARAM = 11.95
CPARAM = 0.0093
```

The run was last resumed at point 20, which starts the electrons afresh. There they settled in these cycles, whose columns are the step, the energy in eV, its change, the change of the band energy, the number of evaluations, and the residuals of the orbitals and of the density:

```
DAV:   1    -0.977088556566E+03   -0.97709E+03   -0.14397E+01  8130   0.169E+01    0.418E+00
DAV:   2    -0.976961910425E+03    0.12665E+00   -0.19147E+00 10035   0.819E+00    0.418E+00
DAV:   3    -0.976946876699E+03    0.15034E-01   -0.28734E-01  9945   0.202E+00    0.310E+00
DAV:   4    -0.976930466796E+03    0.16410E-01   -0.90954E-02  9960   0.147E+00    0.165E+00
DAV:   5    -0.976930765304E+03   -0.29851E-03   -0.50612E-02  9825   0.822E-01    0.404E-01
DAV:   6    -0.976931919290E+03   -0.11540E-02   -0.94399E-03  9885   0.417E-01    0.379E-01
DAV:   7    -0.976932161280E+03   -0.24199E-03   -0.16084E-03 10080   0.178E-01    0.351E-01
DAV:   8    -0.976932301582E+03   -0.14030E-03   -0.35151E-04  9960   0.923E-02    0.324E-01
DAV:   9    -0.976933506284E+03   -0.12047E-02   -0.10963E-03  8370   0.175E-01    0.615E-02
DAV:  10    -0.976933742917E+03   -0.23663E-03   -0.22333E-04  9945   0.941E-02    0.682E-02
DAV:  11    -0.976933833810E+03   -0.90893E-04   -0.38722E-05  7905   0.336E-02    0.448E-02
DAV:  12    -0.976934236730E+03   -0.40292E-03   -0.13599E-04  7080   0.429E-02    0.939E-03
DAV:  13    -0.976934596948E+03   -0.36022E-03   -0.11339E-04  6645   0.303E-02    0.233E-02
DAV:  14    -0.976934907365E+03   -0.31042E-03   -0.12745E-04  5970   0.316E-02    0.236E-02
DAV:  15    -0.976935137985E+03   -0.23062E-03   -0.14912E-04  6555   0.342E-02    0.381E-03
DAV:  16    -0.976935176463E+03   -0.38478E-04   -0.26235E-05  6180   0.199E-02    0.783E-03
DAV:  17    -0.976935181280E+03   -0.48173E-05   -0.14639E-06  4125   0.112E-02    0.708E-03
DAV:  18    -0.976935203732E+03   -0.22452E-04   -0.89066E-06  5235   0.120E-02    0.428E-03
DAV:  19    -0.976935222286E+03   -0.18553E-04   -0.16511E-05  5430   0.116E-02    0.244E-03
DAV:  20    -0.976935223796E+03   -0.15105E-05   -0.11882E-06  4185   0.987E-03
```

For each point the next listing has VASP's last cycle, its energy in eV and its stress, and then the largest force. The stress is in kbar, in the order xx, yy, zz, xy, yz, zx, and is positive in compression. Below, stresses are multiplied by −0.1, to be in GPa and positive in tension, and are put in the order xx, yy, zz, yz, xz, xy.

```
point 1
DAV:  18    -0.976918015895E+03   -0.12466E-05   -0.10255E-06  4050   0.936E-03
   1 F= -.97691802E+03 E0= -.97691802E+03  d E =-.458326E-21
  in kB      -0.15805    -0.09998    -3.59850    -0.01820    -0.00506     0.00069
  largest force 47.9 meV/Å
point 2
DAV:  20    -0.976890962136E+03   -0.39575E-06   -0.93249E-07  4080   0.926E-03
   1 F= -.97689096E+03 E0= -.97689096E+03  d E =-.177194E-17
  in kB       2.85371     2.99014    -0.56488    -0.20466    -0.00563     0.00120
  largest force 60.9 meV/Å
point 3
DAV:  20    -0.976928649951E+03    0.42826E-06   -0.82351E-07  3975   0.865E-03
   1 F= -.97692865E+03 E0= -.97692865E+03  d E =-.332604E-42
  in kB      -0.61879    -0.64658     0.14638     0.05312     0.00086     0.01204
  largest force 69.9 meV/Å
point 4
DAV:  15    -0.976933521006E+03   -0.28860E-05   -0.41085E-06  4575   0.128E-02
   1 F= -.97693352E+03 E0= -.97693352E+03  d E =-.307467E-41
  in kB      -0.51949    -0.48824     0.10244     0.07404     0.00243    -0.01560
  largest force 40.9 meV/Å
point 5
DAV:  10    -0.976934104352E+03   -0.21824E-05   -0.88463E-06  5685   0.179E-02
   1 F= -.97693410E+03 E0= -.97693410E+03  d E =-.707310E-43
  in kB      -0.45622    -0.46877    -0.89854    -0.10495     0.00170     0.01005
  largest force 35.2 meV/Å
point 6
DAV:  10    -0.976934975440E+03   -0.14869E-05   -0.77611E-06  5445   0.180E-02
   1 F= -.97693498E+03 E0= -.97693498E+03  d E =-.310897E-41
  in kB      -0.37352    -0.34397    -0.53484     0.00738     0.00117     0.00494
  largest force 11.5 meV/Å
point 7
DAV:   5    -0.976934978541E+03   -0.33731E-06   -0.13071E-06  3855   0.106E-02
   1 F= -.97693498E+03 E0= -.97693498E+03  d E =-.190654E-40
  in kB      -0.41031    -0.38182    -0.57698     0.00768     0.00116     0.00512
  largest force 12.1 meV/Å
point 8
DAV:  11    -0.976934633321E+03    0.15507E-05   -0.24376E-06  4305   0.117E-02
   1 F= -.97693463E+03 E0= -.97693463E+03  d E =-.126241E-38
  in kB      -0.50560    -0.47678    -0.53292    -0.00761    -0.02898    -0.00578
  largest force 16.6 meV/Å
point 9
DAV:  11    -0.976935226934E+03   -0.37246E-06   -0.53128E-06  4410   0.149E-02
   1 F= -.97693523E+03 E0= -.97693523E+03  d E =-.292992E-37
  in kB      -0.46219    -0.40894    -0.58709     0.00285    -0.00552    -0.00296
  largest force 5.8 meV/Å
point 10
DAV:  10    -0.976935216160E+03    0.74454E-06   -0.11013E-05  5190   0.146E-02
   1 F= -.97693522E+03 E0= -.97693522E+03  d E =-.203157E-36
  in kB      -0.45601    -0.42138    -0.54861    -0.01150    -0.00729    -0.00048
  largest force 15.7 meV/Å
point 11
DAV:  14    -0.976935276209E+03    0.12829E-05   -0.67241E-07  2880   0.836E-03
   1 F= -.97693528E+03 E0= -.97693528E+03  d E =-.476180E-35
  in kB      -0.44710    -0.41402    -0.56657     0.00703    -0.00932    -0.00253
  largest force 7.0 meV/Å
point 12
DAV:  14    -0.976935227380E+03   -0.17283E-06   -0.76310E-07  2880   0.874E-03
   1 F= -.97693523E+03 E0= -.97693523E+03  d E =-.510365E-34
  in kB      -0.41793    -0.38378    -0.58679     0.00730    -0.00779     0.00274
  largest force 8.9 meV/Å
point 13
DAV:  14    -0.976935291352E+03   -0.28520E-06   -0.39979E-07  2880   0.687E-03
   1 F= -.97693529E+03 E0= -.97693529E+03  d E =-.275675E-33
  in kB      -0.43932    -0.40846    -0.56802     0.00508    -0.00059     0.00055
  largest force 10.3 meV/Å
point 14
DAV:  14    -0.976935157084E+03   -0.19476E-06   -0.57809E-07  2880   0.694E-03
   1 F= -.97693516E+03 E0= -.97693516E+03  d E =-.592944E-33
  in kB      -0.46626    -0.42420    -0.55842     0.00718    -0.00051     0.00024
  largest force 13.5 meV/Å
point 15
DAV:  14    -0.976935230092E+03   -0.17315E-06   -0.36407E-07  2880   0.586E-03
   1 F= -.97693523E+03 E0= -.97693523E+03  d E =-.505755E-11
  in kB      -0.45386    -0.42666    -0.55477    -0.00726    -0.01116    -0.00158
  largest force 8.4 meV/Å
point 16
DAV:  14    -0.976935195560E+03    0.13640E-06   -0.67215E-07  2880   0.796E-03
   1 F= -.97693520E+03 E0= -.97693520E+03  d E =-.641736E-11
  in kB      -0.38321    -0.40904    -0.56153     0.01560    -0.00466     0.00280
  largest force 17.6 meV/Å
point 17
DAV:  14    -0.976935238571E+03    0.50261E-06   -0.63130E-07  2880   0.735E-03
   1 F= -.97693524E+03 E0= -.97693524E+03  d E =-.672177E-11
  in kB      -0.43150    -0.42471    -0.55219     0.00535    -0.00155    -0.00238
  largest force 6.9 meV/Å
point 18
DAV:  14    -0.976935295313E+03    0.14778E-06   -0.69174E-07  2880   0.715E-03
   1 F= -.97693530E+03 E0= -.97693530E+03  d E =-.723841E-11
  in kB      -0.43472    -0.40264    -0.54947     0.00007    -0.00398     0.00801
  largest force 7.1 meV/Å
point 19
DAV:  14    -0.976935270365E+03    0.10549E-06   -0.43892E-07  2880   0.700E-03
   1 F= -.97693527E+03 E0= -.97693527E+03  d E =-.765830E-11
  in kB      -0.42865    -0.39573    -0.57496     0.00077     0.00475     0.00275
  largest force 13.9 meV/Å
point 20
DAV:  20    -0.976935223796E+03   -0.15105E-05   -0.11882E-06  4185   0.987E-03
   1 F= -.97693522E+03 E0= -.97693522E+03  d E =-.121378E-14
  in kB      -0.45207    -0.40363    -0.58045     0.00415    -0.00483    -0.00300
  largest force 4.9 meV/Å
point 21
DAV:  14    -0.976935228804E+03   -0.14951E-06   -0.17224E-07  3285   0.476E-03
   1 F= -.97693523E+03 E0= -.97693523E+03  d E =-.812568E-40
  in kB      -0.45463    -0.40582    -0.58213     0.00447    -0.00480    -0.00317
  largest force 4.8 meV/Å
```

The last point's cell, and its atoms' positions in Å and forces in eV/Å, follow. The atoms are in the order 4 Li, 4 Cl, 12 Ge, 36 Se, 4 Y and 4 La.

```
  volume of cell :     2006.08
      direct lattice vectors                 reciprocal lattice vectors
    12.183251500 -0.016661500 -0.001752500     0.082018027 -0.045235955 -0.000029561
     5.943129300 10.775582300 -0.000669000     0.000126817  0.092732464 -0.000008131
     0.006237100  0.001330300 15.269243600     0.000009419 -0.000001129  0.065491125

 POSITION                                       TOTAL-FORCE (eV/Angst)
 -----------------------------------------------------------------------------------
      0.51995      0.46860      5.00622         0.000264      0.001375     -0.000351
      9.99538      1.49181      6.46448        -0.003544     -0.003115     -0.000888
      6.55275      2.78162      6.47808         0.000087     -0.000162      0.000819
      0.52382      0.47288      7.92613        -0.002105      0.001852      0.000105
     12.24902      2.13014      6.46274        -0.000510     -0.000814     -0.000915
      7.09223      9.49656      6.46926        -0.000984     -0.002775     -0.001955
     16.48386     10.53894      8.37570         0.001965     -0.000201     -0.000164
     16.48006     10.53283      4.56195        -0.001092      0.000305      0.000283
      3.27026      5.58275      8.34703         0.000363     -0.000017     -0.000436
      3.26703      5.58123      4.60710        -0.000156     -0.000465      0.000677
     11.85553     10.75061      8.41095         0.000175      0.001209      0.000111
     11.85318     10.75068      4.54103        -0.000337      0.001043     -0.000355
      9.36606      5.09073     12.19312        -0.000188     -0.000335     -0.000140
      9.44711      5.04500      8.37308         0.000011      0.000875     -0.000247
      3.27532      5.64138      0.76108        -0.000169     -0.000237     -0.000620
      3.28070      5.64269     12.19328        -0.000326      0.000323      0.000253
     11.83818     10.75509      0.76111         0.000236      0.000238      0.000397
     11.84373     10.75611     12.19027         0.000092      0.000818     -0.000003
      9.44480      5.04616      4.57918         0.000353      0.000116      0.000209
      9.36065      5.09007      0.75923         0.000099     -0.000419     -0.000033
     13.36551     10.44498      2.63680        -0.000190      0.000395      0.000011
      2.54520      4.25221      6.47825        -0.002770      0.000852      0.000058
      8.47057      6.33373     14.11085        -0.000207     -0.000451      0.000109
      8.50367      6.32221     10.24810        -0.000292     -0.000316      0.000376
      2.82287      4.17270      2.68847        -0.000351      0.000254     -0.000103
     13.38227     10.52219      6.47485         0.000039      0.000153     -0.000005
     14.25723      7.61539      4.60263         0.000982      0.000616      0.000077
     14.25993      7.61669      8.34737         0.000822      0.000647      0.000203
      5.49865      6.21039      8.29071         0.000386     -0.001152     -0.000483
      5.56004      6.03330     12.15495         0.000046     -0.000011      0.000256
      8.50732      2.94474      4.61748        -0.000016      0.000553      0.000250
      8.51075      2.94347      8.33397        -0.000061      0.000689     -0.000195
     11.76266      5.18159      4.45873        -0.000195      0.000243      0.000040
     11.76514      5.18046      8.49213        -0.000175      0.000288      0.000177
     10.49580      8.85636      8.38436         0.001008     -0.000759      0.000189
     10.45971      8.87074     12.21407         0.000489     -0.000384     -0.000050
      4.72691      1.93026      4.68041        -0.000094      0.000097     -0.000269
      4.72895      1.93017      8.27544        -0.000093      0.000501      0.000099
     13.36983     10.44531     10.31347        -0.000316      0.000218      0.000051
      2.79516      4.19801     14.11193        -0.001625      0.001709      0.000220
      8.88531      6.46870      6.47685         0.000160      0.000313      0.000114
      8.49930      6.32201      2.70459        -0.000452     -0.000215     -0.000167
      2.82724      4.17433     10.26621        -0.000491      0.000066     -0.000327
     13.33941     10.47088     14.11009         0.000628      0.000294      0.000097
     14.31666      7.66347     12.18187         0.000332      0.000303      0.000251
     14.31165      7.66237      0.76844         0.000189      0.000574     -0.000347
      5.55464      6.03216      0.79794         0.000204     -0.000180     -0.000097
      5.49538      6.20970      4.66022         0.000987     -0.001644      0.001779
      8.37686      3.00161     12.14576         0.000531     -0.000047      0.000246
      8.37169      3.00081      0.80664         0.000548     -0.000133     -0.000155
     11.69164      5.26207     12.21812         0.000262     -0.000123     -0.000343
     11.68623      5.26139      0.73389         0.000146     -0.000248      0.000314
     10.45404      8.86987      0.73794         0.000663     -0.000265      0.000203
     10.49385      8.85620      4.56849         0.000483     -0.000054     -0.000063
      4.72327      1.96763     12.12463         0.000048     -0.000148      0.000136
      4.71770      1.96654      0.82961        -0.000237     -0.000069     -0.000184
     12.08630      7.43560     10.31627         0.000368     -0.000324      0.000458
     11.97836      7.23831      6.47579         0.000733     -0.000464      0.000401
     12.08217      7.43584      2.63497         0.000499      0.000230     -0.000628
     12.11909      7.43742     14.11037         0.002508     -0.001134      0.000005
      6.20530      3.84050     10.09263        -0.000078     -0.000318      0.000256
     16.61304      8.52910      6.47272        -0.000010      0.000752      0.000340
      6.20071      3.83942      2.86020         0.000086     -0.000320     -0.000149
      6.17849      3.79140     14.11118         0.000271     -0.000601      0.000101
 -----------------------------------------------------------------------------------
    total drift:                               -0.007387     -0.009066     -0.012200
```

This is the unstrained structure of polymorph F1. Reduced by its symmetry, with the conventional cell in Å and degrees and one atom of each site, it is:

```
P1; a 12.183, b 12.306, c 15.269, α 90.0, β 90.0, γ 61.2
Li 0.021 0.043 0.328
Li 0.752 0.140 0.423
Li 0.411 0.259 0.424
Li 0.021 0.044 0.519
La 0.335 0.357 0.661
La 0.977 0.793 0.424
La 0.335 0.357 0.187
La 0.335 0.352 0.924
Y 0.655 0.691 0.676
Y 0.655 0.673 0.424
Y 0.655 0.691 0.173
Y 0.657 0.691 0.924
Ge 0.015 0.518 0.547
Ge 0.015 0.518 0.302
Ge 0.486 0.998 0.551
Ge 0.486 0.998 0.297
Ge 0.538 0.473 0.799
Ge 0.546 0.469 0.548
Ge 0.013 0.524 0.050
Ge 0.013 0.524 0.799
Ge 0.484 0.999 0.050
Ge 0.484 0.999 0.798
Ge 0.546 0.469 0.300
Ge 0.537 0.473 0.050
Se 0.624 0.970 0.173
Se 0.016 0.395 0.424
Se 0.408 0.588 0.924
Se 0.411 0.587 0.671
Se 0.043 0.387 0.176
Se 0.621 0.977 0.424
Se 0.825 0.708 0.302
Se 0.825 0.708 0.547
Se 0.170 0.577 0.543
Se 0.183 0.560 0.796
Se 0.564 0.274 0.302
Se 0.565 0.274 0.546
Se 0.730 0.482 0.292
Se 0.730 0.482 0.556
Se 0.460 0.823 0.549
Se 0.456 0.824 0.800
Se 0.300 0.180 0.307
Se 0.300 0.180 0.542
Se 0.624 0.970 0.676
Se 0.039 0.390 0.924
Se 0.436 0.601 0.424
Se 0.411 0.587 0.177
Se 0.043 0.387 0.672
Se 0.620 0.973 0.924
Se 0.827 0.712 0.798
Se 0.827 0.712 0.050
Se 0.183 0.560 0.052
Se 0.170 0.577 0.305
Se 0.551 0.279 0.796
Se 0.551 0.279 0.053
Se 0.721 0.489 0.800
Se 0.720 0.489 0.048
Se 0.456 0.824 0.048
Se 0.460 0.823 0.299
Se 0.298 0.183 0.794
Se 0.298 0.183 0.054
Cl 0.908 0.199 0.423
Cl 0.152 0.881 0.424
Cl 0.875 0.979 0.549
Cl 0.875 0.979 0.299
Li has 3 or 5 Se/Cl at 2.27–3.16 Å; La has 7 or 8 Se/Cl at 2.77–3.42 Å; Y has 7 Se at 2.88–3.27 Å; Ge has 4 Se at 2.29–2.48 Å.
```

Tensors and directions refer to the frame that has x along a and z along c. In it the conventional cell's vectors, in Å, are:

```
a = 12.1833 -0.0167 -0.0018
b = 5.9431 10.7756 -0.0007
c = 0.0062 0.0013 15.2692
```

### The strained cells

Hooke's law in Voigt's notation is σ = C ε, where the indices 1 to 6 stand for xx, yy, zz, yz, xz and xy, and a shear is the engineering strain, twice the tensor's entry. The symmetry of this cell leaves 21 independent constants. Each strain gives six stresses, and 6 strains fix them all. Each is taken with both signs, and half the difference of the two stresses is used, which cancels the stress at rest and the term of second order. In each run the first point has the atoms carried along by the strain, and the later ones relax them at a fixed cell. The last geometry is calculated again, from its own orbitals, since the stress settles later than the energy. The forces' change between such repeats is their noise, and can take them a little over the limit.

Strain 1 is ε₁ = 1%.

```
point 1
DAV:  18    -0.976877158596E+03   -0.22937E-05   -0.21652E-06  4410   0.108E-02
   1 F= -.97687716E+03 E0= -.97687716E+03  d E =-.958190E-12
  in kB      -9.64446    -3.57138    -2.95602    -0.38971    -0.00332    -0.00271
  largest force 234.8 meV/Å
point 2
DAV:  16    -0.976920357686E+03    0.17314E-05   -0.33701E-06  4425   0.134E-02
   1 F= -.97692036E+03 E0= -.97692036E+03  d E =-.165873E-43
  in kB      -2.24379    -1.02741    -1.17842     0.06124    -0.00049    -0.01163
  largest force 29.2 meV/Å
point 3
DAV:  12    -0.976920562995E+03    0.41678E-06   -0.34847E-06  4455   0.106E-02
   1 F= -.97692056E+03 E0= -.97692056E+03  d E =-.708021E-40
  in kB      -2.55762    -1.01303    -1.15358     0.17901    -0.02798     0.02115
  largest force 27.1 meV/Å
point 4
DAV:  11    -0.976921472501E+03   -0.26741E-05   -0.11850E-05  5805   0.140E-02
   1 F= -.97692147E+03 E0= -.97692147E+03  d E =-.364027E-37
  in kB      -2.77766    -1.10224    -1.28225     0.10669    -0.02739     0.01309
  largest force 16.9 meV/Å
point 5
DAV:  14    -0.976921296838E+03    0.25846E-06   -0.13705E-06  3330   0.836E-03
   1 F= -.97692130E+03 E0= -.97692130E+03  d E =-.955235E-35
  in kB      -2.69026    -1.09325    -1.28307     0.15929    -0.05678     0.00933
  largest force 29.3 meV/Å
point 6
DAV:  14    -0.976921559611E+03   -0.77456E-06   -0.19701E-06  3090   0.892E-03
   1 F= -.97692156E+03 E0= -.97692156E+03  d E =-.787451E-34
  in kB      -2.64444    -1.08087    -1.26057     0.14930    -0.02214     0.00060
  largest force 16.6 meV/Å
point 7
DAV:  14    -0.976921208416E+03    0.99360E-06   -0.15717E-06  3555   0.102E-02
   1 F= -.97692121E+03 E0= -.97692121E+03  d E =-.504759E-34
  in kB      -2.65954    -1.09124    -1.20626     0.07627    -0.02702     0.02089
  largest force 20.2 meV/Å
point 8
DAV:  14    -0.976921721240E+03   -0.92503E-06   -0.15448E-06  3285   0.119E-02
   1 F= -.97692172E+03 E0= -.97692172E+03  d E =-.278761E-11
  in kB      -2.67397    -1.08525    -1.25493     0.13496    -0.03141     0.00640
  largest force 12.8 meV/Å
point 9
DAV:  14    -0.976921648735E+03   -0.29839E-07   -0.59602E-07  2880   0.684E-03
   1 F= -.97692165E+03 E0= -.97692165E+03  d E =-.352749E-11
  in kB      -2.68943    -1.07507    -1.26847     0.11727    -0.04610     0.01107
  largest force 17.7 meV/Å
point 10
DAV:  14    -0.976921663016E+03    0.95821E-06   -0.37317E-06  3645   0.736E-03
   1 F= -.97692166E+03 E0= -.97692166E+03  d E =-.422768E-11
  in kB      -2.65175    -1.10887    -1.24776     0.11703    -0.03144     0.00452
  largest force 11.6 meV/Å
point 11
DAV:  14    -0.976921628262E+03   -0.59517E-07   -0.59654E-07  2925   0.767E-03
   1 F= -.97692163E+03 E0= -.97692163E+03  d E =-.595130E-11
  in kB      -2.66042    -1.09263    -1.25632     0.13632    -0.03660    -0.00440
  largest force 21.0 meV/Å
point 12
DAV:  14    -0.976921709954E+03    0.89094E-06   -0.51230E-07  2880   0.779E-03
   1 F= -.97692171E+03 E0= -.97692171E+03  d E =-.567496E-11
  in kB      -2.67057    -1.08487    -1.25328     0.12613    -0.03401     0.00636
  largest force 7.4 meV/Å
point 13
DAV:  14    -0.976921701123E+03    0.25288E-06   -0.59337E-07  2880   0.825E-03
   1 F= -.97692170E+03 E0= -.97692170E+03  d E =-.545935E-11
  in kB      -2.67397    -1.09009    -1.25977     0.13207    -0.03848     0.00252
  largest force 8.0 meV/Å
point 14
DAV:  14    -0.976921755219E+03   -0.47316E-06   -0.58102E-07  2880   0.102E-02
   1 F= -.97692176E+03 E0= -.97692176E+03  d E =-.646201E-11
  in kB      -2.68333    -1.09855    -1.25568     0.12659    -0.03167     0.00530
  largest force 5.0 meV/Å
point 15
DAV:  14    -0.976921755317E+03    0.31505E-07   -0.95497E-08  2880   0.366E-03
   1 F= -.97692176E+03 E0= -.97692176E+03  d E =-.677612E-11
  in kB      -2.68303    -1.09829    -1.25486     0.12642    -0.03177     0.00527
  largest force 4.5 meV/Å
```

The last point's cell, positions and forces are:

```
  volume of cell :     2026.14
      direct lattice vectors                 reciprocal lattice vectors
    12.305084000 -0.016661500 -0.001752500     0.081205967 -0.045235955 -0.000029561
     6.002560600 10.775582300 -0.000669000     0.000125562  0.092732464 -0.000008131
     0.006299500  0.001330300 15.269243600     0.000009326 -0.000001129  0.065491125

 POSITION                                       TOTAL-FORCE (eV/Angst)
 -----------------------------------------------------------------------------------
      0.47316      0.44798      5.00609         0.002185     -0.003844      0.000803
     10.07934      1.50452      6.45888        -0.000339     -0.000203      0.003717
      6.65340      2.77564      6.47697         0.000378     -0.000761     -0.000143
      0.47756      0.47008      7.91841        -0.000672      0.001465     -0.000251
     12.34439      2.12602      6.44987        -0.000911     -0.000217      0.000125
      7.10948      9.48132      6.47197         0.000133      0.000170     -0.000409
     16.62114     10.54003      8.37082        -0.000180     -0.000216      0.000678
     16.61453     10.52486      4.56259        -0.000747     -0.000951      0.000069
      3.29491      5.56575      8.34789         0.000107     -0.000221     -0.000473
      3.29164      5.56323      4.60859        -0.000003      0.000478     -0.000028
     12.00189     10.75061      8.41104         0.001900     -0.000480     -0.000551
     11.99944     10.75052      4.54194         0.001834     -0.000204     -0.000026
      9.44283      5.11455     12.19446        -0.001300      0.001646     -0.000210
      9.54042      5.05918      8.37663        -0.001870      0.002566      0.000315
      3.31241      5.62926      0.76366         0.000264     -0.000016     -0.000026
      3.31804      5.63095     12.19229         0.000463     -0.000685     -0.000105
     11.98331     10.75627      0.76154         0.001122      0.000290     -0.000284
     11.98919     10.75729     12.19096         0.000476      0.000280     -0.000482
      9.53839      5.06065      4.57558        -0.001597      0.001461     -0.001175
      9.43720      5.11395      0.75836        -0.000845      0.001748     -0.000553
     13.50938     10.43727      2.63686         0.000025      0.000145     -0.000070
      2.56581      4.23331      6.48003        -0.000177     -0.000140     -0.000067
      8.53110      6.34835     14.11105        -0.000394      0.000035     -0.000029
      8.57577      6.33377     10.24261        -0.000185      0.000088     -0.000031
      2.86182      4.15620      2.68671         0.000038      0.000153     -0.000126
     13.52922     10.52297      6.47524         0.000304      0.000603     -0.000313
     14.39145      7.59256      4.60742        -0.000086      0.000013     -0.000039
     14.39377      7.59487      8.34490        -0.000137     -0.000038     -0.000067
      5.52039      6.20979      8.29090        -0.000137     -0.000149      0.000007
      5.59695      6.03793     12.15212        -0.000095     -0.000233      0.000016
      8.59475      2.96074      4.61261         0.000131     -0.000261     -0.000247
      8.59761      2.95961      8.33704         0.000123     -0.000079      0.000204
     11.86077      5.18204      4.45239        -0.000093      0.000157     -0.000250
     11.86313      5.17951      8.49869        -0.000184     -0.000378     -0.000005
     10.63624      8.85908      8.38397         0.000456     -0.000175     -0.000038
     10.60375      8.87224     12.21570         0.000325     -0.000238      0.000014
      4.81887      1.93298      4.68222         0.000225     -0.000326      0.000014
      4.82117      1.93315      8.27359        -0.000083     -0.000535     -0.000176
     13.51378     10.43750     10.31437         0.000129      0.000115      0.000084
      2.83915      4.18722     14.11258        -0.000593      0.000316     -0.000003
      8.98878      6.48312      6.47698        -0.000205     -0.000142     -0.000255
      8.57031      6.33323      2.71058        -0.000318      0.000036      0.000073
      2.86636      4.15823     10.26959        -0.000254     -0.000101     -0.000197
     13.48386     10.46533     14.11071        -0.000038      0.000004     -0.000120
     14.45643      7.64213     12.18094         0.000479      0.000082     -0.000011
     14.45170      7.64099      0.77037         0.000172      0.000043      0.000083
      5.59128      6.03679      0.80188        -0.000035     -0.000209     -0.000121
      5.51738      6.20671      4.66437        -0.000015     -0.000059      0.000003
      8.44890      3.02575     12.14733         0.000047     -0.000003     -0.000045
      8.44356      3.02496      0.80500         0.000067     -0.000056     -0.000003
     11.77398      5.27131     12.21995        -0.000164     -0.000116     -0.000096
     11.76835      5.27094      0.73321        -0.000242      0.000070     -0.000163
     10.59801      8.87123      0.73758         0.000254     -0.000080     -0.000331
     10.63428      8.85886      4.56999        -0.000566      0.000461      0.000225
      4.81065      1.97016     12.12286        -0.000121     -0.000261     -0.000137
      4.80469      1.96904      0.83149        -0.000093     -0.000100      0.000012
     12.22395      7.43445     10.31650        -0.000013     -0.000245     -0.000053
     12.10323      7.22647      6.47639         0.000063     -0.000550      0.000256
     12.22065      7.43537      2.63585         0.000381      0.000415     -0.000404
     12.26017      7.43530     14.11093         0.001377     -0.000291      0.000409
      6.27802      3.85250     10.08904        -0.000581     -0.000295      0.000205
     16.74508      8.52246      6.47495         0.000239      0.000611      0.000794
      6.27282      3.85164      2.86395        -0.000463     -0.000256      0.000250
      6.24610      3.80739     14.11137         0.000037     -0.000339     -0.000248
 -----------------------------------------------------------------------------------
    total drift:                                0.005050     -0.002078     -0.006667
```

Strain 1 reversed is ε₁ = −1%.

```
point 1
DAV:  19    -0.976873926524E+03   -0.12169E-05   -0.84057E-07  3960   0.892E-03
   1 F= -.97687393E+03 E0= -.97687393E+03  d E =-.112683E-23
  in kB       9.42364     2.91305     1.96722     0.46815    -0.00536    -0.00353
  largest force 258.6 meV/Å
point 2
DAV:  14    -0.976917633773E+03   -0.10321E-05   -0.16375E-06  4020   0.137E-02
   1 F= -.97691763E+03 E0= -.97691763E+03  d E =-.589166E-11
  in kB       1.69899     0.10104     0.12139    -0.15884     0.00308     0.00494
  largest force 25.7 meV/Å
point 3
DAV:  11    -0.976917785661E+03    0.42703E-06   -0.21383E-06  3960   0.130E-02
   1 F= -.97691779E+03 E0= -.97691779E+03  d E =-.131618E-41
  in kB       1.95268     0.26872     0.09478    -0.04750    -0.00730    -0.02801
  largest force 32.7 meV/Å
point 4
DAV:  11    -0.976918853706E+03   -0.64945E-07   -0.10661E-06  3960   0.951E-03
   1 F= -.97691885E+03 E0= -.97691885E+03  d E =-.332146E-41
  in kB       2.20244     0.35225     0.16147    -0.10348    -0.01917    -0.01151
  largest force 16.9 meV/Å
point 5
DAV:  14    -0.976918862046E+03    0.24769E-06   -0.44440E-07  3330   0.775E-03
   1 F= -.97691886E+03 E0= -.97691886E+03  d E =-.136777E-40
  in kB       2.12316     0.29319     0.21955    -0.10510     0.01308     0.01223
  largest force 12.8 meV/Å
point 6
DAV:  14    -0.976919108442E+03   -0.67783E-07   -0.88631E-07  3150   0.878E-03
   1 F= -.97691911E+03 E0= -.97691911E+03  d E =-.393496E-40
  in kB       2.07011     0.29047     0.17101    -0.10539    -0.01256    -0.01702
  largest force 10.0 meV/Å
point 7
DAV:  14    -0.976919026732E+03   -0.76980E-08   -0.77973E-07  3015   0.835E-03
   1 F= -.97691903E+03 E0= -.97691903E+03  d E =-.128711E-39
  in kB       2.06833     0.27312     0.16081    -0.09811    -0.00357    -0.01517
  largest force 20.6 meV/Å
point 8
DAV:  14    -0.976919047417E+03   -0.16414E-05   -0.79773E-07  2880   0.791E-03
   1 F= -.97691905E+03 E0= -.97691905E+03  d E =-.199026E-39
  in kB       2.07397     0.23954     0.18929    -0.11858     0.00017     0.00675
  largest force 14.6 meV/Å
point 9
DAV:  14    -0.976919092506E+03    0.53782E-06   -0.54200E-07  2880   0.724E-03
   1 F= -.97691909E+03 E0= -.97691909E+03  d E =-.674293E-39
  in kB       2.09765     0.30532     0.18038    -0.08909    -0.00200    -0.00622
  largest force 9.2 meV/Å
point 10
DAV:  14    -0.976919130375E+03   -0.31524E-06   -0.44476E-07  2880   0.780E-03
   1 F= -.97691913E+03 E0= -.97691913E+03  d E =-.833768E-39
  in kB       2.09409     0.29350     0.17756    -0.10226    -0.01308    -0.02173
  largest force 10.7 meV/Å
point 11
DAV:  14    -0.976919130032E+03   -0.14283E-06   -0.49413E-07  2880   0.884E-03
   1 F= -.97691913E+03 E0= -.97691913E+03  d E =-.188346E-38
  in kB       2.07720     0.28062     0.17180    -0.10886     0.00244    -0.00851
  largest force 4.4 meV/Å
point 12
DAV:  14    -0.976919130669E+03   -0.82946E-08   -0.10357E-07  2880   0.366E-03
   1 F= -.97691913E+03 E0= -.97691913E+03  d E =-.336292E-38
  in kB       2.07532     0.27886     0.16978    -0.10899     0.00234    -0.00864
  largest force 4.0 meV/Å
```

The last point's cell, positions and forces are:

```
  volume of cell :     1986.02
      direct lattice vectors                 reciprocal lattice vectors
    12.061419000 -0.016661500 -0.001752500     0.082846492 -0.045235955 -0.000029561
     5.883698000 10.775582300 -0.000669000     0.000128098  0.092732464 -0.000008131
     0.006174700  0.001330300 15.269243600     0.000009514 -0.000001129  0.065491125

 POSITION                                       TOTAL-FORCE (eV/Angst)
 -----------------------------------------------------------------------------------
      0.56681      0.47773      5.00501        -0.000376     -0.001344      0.000130
      9.91061      1.48714      6.46426         0.001109     -0.001643     -0.001660
      6.45810      2.79797      6.48013         0.000032      0.002059     -0.003415
      0.57093      0.47566      7.93848        -0.001018     -0.000080     -0.000808
     12.15708      2.12791      6.47083         0.000578     -0.001285     -0.000042
      7.07011      9.50517      6.46953        -0.000607     -0.000628      0.000490
     16.34714     10.53904      8.38260        -0.000113      0.000224     -0.000013
     16.34298     10.53883      4.56053         0.000143     -0.000447     -0.000034
      3.24451      5.59825      8.34670        -0.000172      0.000843      0.000314
      3.24217      5.59847      4.60568        -0.000442     -0.001335      0.000365
     11.71300     10.75234      8.40969         0.001091      0.000218      0.001912
     11.71093     10.75241      4.54074         0.000644     -0.000380      0.000409
      9.28734      5.06742     12.19165         0.000548      0.000673      0.000678
      9.35345      5.03209      8.36973         0.000631      0.000913      0.000802
      3.23758      5.65364      0.75822        -0.000450     -0.001048      0.001225
      3.24241      5.65422     12.19424         0.000455      0.000076      0.000185
     11.69219     10.75493      0.76083         0.000891     -0.000161      0.000517
     11.69692     10.75590     12.18911         0.001838     -0.000094      0.001165
      9.35132      5.03344      4.58170         0.000107      0.001632      0.000547
      9.28225      5.06670      0.75996         0.000317      0.001697      0.000142
     13.22310     10.45607      2.63522        -0.000134     -0.000001     -0.000128
      2.51921      4.27268      6.47647        -0.001819      0.000249      0.000394
      8.40994      6.32058     14.11051         0.000043     -0.000059      0.000031
      8.43170      6.31232     10.25353         0.000376      0.000004     -0.000050
      2.78185      4.18970      2.68991         0.000420     -0.000879     -0.000216
     13.24035     10.52579      6.47441        -0.000549     -0.000102      0.000110
     14.12421      7.63812      4.59635        -0.000129      0.000019     -0.000502
     14.12603      7.63782      8.35169        -0.000139      0.000298      0.000809
      5.47536      6.20870      8.29112         0.000190     -0.000726     -0.001300
      5.52212      6.02775     12.15893        -0.000674     -0.000616     -0.000617
      8.41994      2.93061      4.62209         0.000209      0.000041     -0.000540
      8.42433      2.92854      8.33122        -0.000503      0.000193     -0.000749
     11.66420      5.17946      4.46257         0.000047      0.000317      0.000957
     11.66640      5.17941      8.48668         0.000199      0.000503     -0.000130
     10.36110      8.85344      8.38240        -0.000386      0.000463      0.000576
     10.31600      8.86898     12.21161         0.000251      0.000269      0.000243
      4.63650      1.92770      4.68061         0.000557     -0.000226     -0.000537
      4.63815      1.92776      8.27720         0.000684     -0.000701     -0.001272
     13.22661     10.45588     10.31365        -0.000267      0.000058      0.000041
      2.74987      4.20922     14.11142        -0.000516     -0.000033     -0.000087
      8.78454      6.45588      6.47636         0.000445      0.000351      0.000049
      8.42767      6.31215      2.69829         0.000156      0.000158     -0.000239
      2.78696      4.18941     10.26329        -0.001470      0.000519      0.000059
     13.19376     10.47875     14.10902         0.000182      0.000243      0.000136
     14.17607      7.68451     12.18251         0.000118      0.000059      0.000401
     14.17167      7.68414      0.76436        -0.000096     -0.000222      0.000756
      5.51731      6.02658      0.79488        -0.000559     -0.000288     -0.000501
      5.47304      6.20914      4.65985         0.000138     -0.001539      0.001527
      8.30406      2.97757     12.14482        -0.000045      0.000141     -0.000280
      8.29907      2.97680      0.80863        -0.000162      0.000054     -0.000444
     11.60704      5.25250     12.21576        -0.000052      0.000061      0.000464
     11.60199      5.25155      0.73376        -0.000163      0.000175      0.000364
     10.31159      8.86780      0.73869        -0.000307      0.000372      0.000049
     10.35988      8.85288      4.56729        -0.000393      0.000775      0.000679
      4.63375      1.96557     12.12689         0.000209     -0.000542     -0.000882
      4.62847      1.96420      0.82856         0.000070     -0.000083     -0.000607
     11.94828      7.43541     10.31608         0.000271     -0.000070      0.000401
     11.85721      7.24562      6.47469        -0.000203      0.001742      0.000351
     11.94595      7.43489      2.63282        -0.001031      0.001491      0.000399
     11.97727      7.43768     14.10908         0.000305      0.000159      0.000395
      6.13224      3.82787     10.09712         0.000154     -0.000443     -0.000551
     16.47651      8.53649      6.47291        -0.001135     -0.000379      0.000242
      6.12760      3.82660      2.85682         0.000332      0.000305     -0.001565
      6.10945      3.77438     14.11167         0.000168     -0.002000     -0.001146
 -----------------------------------------------------------------------------------
    total drift:                                0.005533     -0.010761     -0.004766
```

Strain 2 is ε₂ = 1%.

```
point 1
DAV:  20    -0.976875593167E+03    0.44236E-06   -0.94964E-06  5025   0.159E-02
   1 F= -.97687559E+03 E0= -.97687559E+03  d E =-.240681E-34
  in kB      -3.59285    -9.92548    -3.28646     0.02399    -0.00570    -0.00385
  largest force 224.7 meV/Å
point 2
DAV:  14    -0.976913926198E+03    0.94260E-07   -0.34109E-06  4260   0.156E-02
   1 F= -.97691393E+03 E0= -.97691393E+03  d E =-.130610E-39
  in kB      -1.02875    -3.18955    -1.43845     0.17659     0.00174    -0.00119
  largest force 18.5 meV/Å
point 3
DAV:   9    -0.976914323109E+03    0.18298E-05   -0.10667E-05  5685   0.190E-02
   1 F= -.97691432E+03 E0= -.97691432E+03  d E =-.100622E-36
  in kB      -0.94920    -3.64718    -1.56271     0.12825    -0.00823    -0.01937
  largest force 14.5 meV/Å
point 4
DAV:   9    -0.976914670372E+03   -0.28630E-05   -0.42323E-06  4920   0.155E-02
   1 F= -.97691467E+03 E0= -.97691467E+03  d E =-.173990E-35
  in kB      -1.06304    -3.90624    -1.61371     0.17078    -0.03002    -0.01394
  largest force 16.7 meV/Å
point 5
DAV:  16    -0.976914235476E+03   -0.26911E-05   -0.14917E-05  5535   0.194E-02
   1 F= -.97691424E+03 E0= -.97691424E+03  d E =-.482338E-17
  in kB      -1.02653    -3.85985    -1.53998     0.16616    -0.02813    -0.01484
  largest force 16.8 meV/Å
point 6
DAV:  11    -0.976914002989E+03   -0.24303E-05   -0.15509E-05  6375   0.185E-02
   1 F= -.97691400E+03 E0= -.97691400E+03  d E =-.181802E-13
  in kB      -1.09156    -3.70291    -1.63327     0.14071     0.00333    -0.00298
  largest force 24.8 meV/Å
point 7
DAV:  15    -0.976914934575E+03   -0.31091E-06   -0.14205E-06  3555   0.147E-02
   1 F= -.97691493E+03 E0= -.97691493E+03  d E =-.580129E-44
  in kB      -1.07086    -3.77316    -1.59382     0.16706    -0.01303    -0.00938
  largest force 6.7 meV/Å
point 8
DAV:  14    -0.976914878551E+03    0.18945E-05   -0.99875E-07  3150   0.109E-02
   1 F= -.97691488E+03 E0= -.97691488E+03  d E =-.366130E-39
  in kB      -1.04206    -3.67090    -1.56801     0.15140     0.00424     0.00800
  largest force 13.6 meV/Å
point 9
DAV:  14    -0.976915005860E+03    0.20925E-06   -0.56126E-07  2880   0.775E-03
   1 F= -.97691501E+03 E0= -.97691501E+03  d E =-.425110E-36
  in kB      -1.04662    -3.73867    -1.57272     0.15357    -0.00997    -0.00071
  largest force 7.4 meV/Å
point 10
DAV:  14    -0.976914939667E+03   -0.51320E-06   -0.56984E-07  2880   0.751E-03
   1 F= -.97691494E+03 E0= -.97691494E+03  d E =-.494960E-34
  in kB      -1.07345    -3.76787    -1.58025     0.16422    -0.00888     0.00338
  largest force 14.4 meV/Å
point 11
DAV:  14    -0.976915002398E+03    0.16088E-06   -0.62162E-07  2880   0.959E-03
   1 F= -.97691500E+03 E0= -.97691500E+03  d E =-.175348E-33
  in kB      -1.06059    -3.74643    -1.58713     0.15951    -0.00692    -0.00053
  largest force 10.5 meV/Å
point 12
DAV:  14    -0.976914784178E+03   -0.11819E-05   -0.99056E-07  3015   0.892E-03
   1 F= -.97691478E+03 E0= -.97691478E+03  d E =-.561192E-33
  in kB      -1.01241    -3.70509    -1.56503     0.12925    -0.00180    -0.00133
  largest force 19.9 meV/Å
point 13
DAV:  14    -0.976915011778E+03    0.21108E-05   -0.85581E-07  2925   0.886E-03
   1 F= -.97691501E+03 E0= -.97691501E+03  d E =-.605141E-11
  in kB      -1.04818    -3.74216    -1.57530     0.15506    -0.01143    -0.00169
  largest force 6.1 meV/Å
point 14
DAV:  20    -0.976915010301E+03   -0.25448E-05   -0.85391E-07  3975   0.870E-03
   1 F= -.97691501E+03 E0= -.97691501E+03  d E =-.273893E-15
  in kB      -1.05048    -3.74532    -1.57866     0.15450    -0.01120    -0.00131
  largest force 3.5 meV/Å
point 15
DAV:  14    -0.976915014629E+03   -0.24401E-06   -0.16952E-07  3285   0.482E-03
   1 F= -.97691501E+03 E0= -.97691501E+03  d E =-.108771E-11
  in kB      -1.04820    -3.74304    -1.57560     0.15474    -0.01121    -0.00139
  largest force 3.4 meV/Å
```

The last point's cell, positions and forces are:

```
  volume of cell :     2026.14
      direct lattice vectors                 reciprocal lattice vectors
    12.183251500 -0.016828100 -0.001752500     0.082018027 -0.044788075 -0.000029561
     5.943129300 10.883338100 -0.000669000     0.000126817  0.091814321 -0.000008131
     0.006237100  0.001343600 15.269243600     0.000009419 -0.000001118  0.065491125

 POSITION                                       TOTAL-FORCE (eV/Angst)
 -----------------------------------------------------------------------------------
      0.49765      0.46939      5.00781        -0.001182      0.001688     -0.002658
      9.99129      1.50077      6.46160        -0.002511     -0.000713      0.000679
      6.58729      2.73313      6.47820         0.001096     -0.000449      0.002163
      0.50755      0.47516      7.91674        -0.001156      0.000138      0.000262
     12.24533      2.14256      6.45901         0.002457     -0.001946     -0.001243
      7.08299      9.59691      6.46204         0.000421     -0.001952      0.001472
     16.47404     10.63218      8.36425        -0.000107     -0.000077     -0.000462
     16.46094     10.62717      4.57430         0.002497     -0.000196     -0.000142
      3.26465      5.63927      8.34434         0.000024      0.001411      0.000389
      3.26121      5.63703      4.61082         0.000380      0.000043     -0.000208
     11.86756     10.84865      8.41168        -0.001390     -0.000338      0.001185
     11.86523     10.84866      4.54092        -0.000043     -0.000353     -0.001030
      9.35820      5.15944     12.19368        -0.000060     -0.000202      0.000132
      9.44349      5.10552      8.37372         0.000378      0.000415      0.000184
      3.26677      5.68493      0.76237         0.000417     -0.000631      0.000252
      3.27234      5.68630     12.19280        -0.000032     -0.000047      0.000408
     11.84673     10.86091      0.76296        -0.001144     -0.000511     -0.000045
     11.85248     10.86188     12.18900        -0.001121     -0.000041      0.000322
      9.44100      5.10720      4.57924         0.000725     -0.000432     -0.000458
      9.35278      5.15880      0.75944         0.000320      0.000001     -0.000091
     13.37403     10.53054      2.63541        -0.000057      0.000041     -0.000099
      2.54511      4.30067      6.47910        -0.000244     -0.000344     -0.000236
      8.45461      6.39631     14.11122         0.000055      0.000181      0.000014
      8.49134      6.38142     10.24440         0.000083      0.000218     -0.000037
      2.81980      4.21972      2.69540        -0.000234      0.000270     -0.000028
     13.39832     10.64379      6.47547         0.000033      0.000359      0.000194
     14.25540      7.67758      4.60786         0.000225      0.000042     -0.000404
     14.25790      7.67948      8.34298         0.000370     -0.000017      0.000272
      5.49049      6.27186      8.29369         0.000017      0.000086     -0.000148
      5.55322      6.06819     12.15471        -0.000196      0.000072     -0.000041
      8.52012      2.99612      4.61261        -0.000304      0.000401      0.000172
      8.52369      2.99443      8.33899         0.000004     -0.000087     -0.000073
     11.75820      5.25734      4.45420         0.000030     -0.000215     -0.000409
     11.76085      5.25589      8.49735         0.000062     -0.000254      0.000243
     10.50762      8.95034      8.37674        -0.000343      0.000309     -0.000162
     10.46607      8.97385     12.21152         0.000093      0.000196      0.000025
      4.74811      1.92893      4.67205        -0.000301     -0.000066      0.000340
      4.75014      1.92902      8.28422        -0.000101     -0.000158     -0.000395
     13.37838     10.53047     10.31528         0.000236      0.000079     -0.000122
      2.78924      4.23937     14.11232         0.000150      0.000076     -0.000145
      8.88046      6.53144      6.47740        -0.000406      0.000768     -0.000077
      8.48647      6.38123      2.70894         0.000115      0.000287      0.000027
      2.82438      4.22162     10.25995        -0.000095     -0.000040     -0.000058
     13.34502     10.56078     14.11043         0.000024     -0.000038     -0.000001
     14.32017      7.71736     12.18117         0.000085      0.000064      0.000077
     14.31523      7.71632      0.76972         0.000022      0.000073     -0.000057
      5.54768      6.06694      0.79922        -0.000329      0.000075     -0.000015
      5.48730      6.26943      4.65973        -0.000012      0.000351     -0.000001
      8.37607      3.06456     12.14358         0.000178      0.000101     -0.000033
      8.37103      3.06368      0.80924         0.000079      0.000080      0.000027
     11.68297      5.35608     12.22015         0.000054     -0.000231      0.000129
     11.67754      5.35545      0.73262        -0.000045     -0.000127      0.000075
     10.46043      8.97285      0.74123         0.000046      0.000299     -0.000152
     10.50600      8.95010      4.57681        -0.000537      0.000373      0.000080
      4.74828      1.97907     12.12267         0.000075     -0.000058      0.000005
      4.74239      1.97795      0.83179         0.000099     -0.000057     -0.000025
     12.08542      7.52406     10.31558         0.000105      0.000023     -0.000087
     11.97218      7.30373      6.47626        -0.000270     -0.000147     -0.000014
     12.08165      7.52446      2.63634         0.000010     -0.000109     -0.000271
     12.11696      7.53175     14.11068        -0.000080      0.000011      0.000208
      6.20202      3.88405     10.08342         0.000197      0.000061      0.000244
     16.61258      8.60635      6.47278         0.000943      0.000737     -0.000100
      6.19733      3.88271      2.86978        -0.000052      0.000293     -0.000156
      6.17441      3.82886     14.11145         0.000245      0.000215      0.000101
 -----------------------------------------------------------------------------------
    total drift:                               -0.007135     -0.000336     -0.007573
```

Strain 2 reversed is ε₂ = −1%.

```
point 1
DAV:  18    -0.976871994167E+03   -0.11945E-05   -0.12327E-06  4140   0.103E-02
   1 F= -.97687199E+03 E0= -.97687199E+03  d E =-.200783E-30
  in kB       2.90177     9.70176     2.26564    -0.01901    -0.00142    -0.00286
  largest force 242.8 meV/Å
point 2
DAV:  16    -0.976909650897E+03   -0.25980E-05   -0.13101E-06  4065   0.119E-02
   1 F= -.97690965E+03 E0= -.97690965E+03  d E =-.296023E-11
  in kB       0.10356     2.63882     0.32748    -0.08667    -0.00238    -0.03206
  largest force 58.9 meV/Å
point 3
DAV:  11    -0.976904365801E+03   -0.30865E-05   -0.18161E-05  6255   0.176E-02
   1 F= -.97690437E+03 E0= -.97690437E+03  d E =-.620550E-11
  in kB       0.02177     2.43453     0.36387    -0.22103    -0.11308     0.01562
  largest force 116.4 meV/Å
point 4
DAV:  11    -0.976912171395E+03   -0.31845E-06   -0.27795E-06  4275   0.123E-02
   1 F= -.97691217E+03 E0= -.97691217E+03  d E =-.575199E-41
  in kB       0.24548     3.07730     0.52188    -0.14587     0.01709    -0.03785
  largest force 25.9 meV/Å
point 5
DAV:  14    -0.976911718464E+03   -0.51781E-06   -0.80051E-07  3825   0.923E-03
   1 F= -.97691172E+03 E0= -.97691172E+03  d E =-.484469E-40
  in kB       0.30169     3.16033     0.61377    -0.16252    -0.01070    -0.00631
  largest force 28.6 meV/Å
point 6
DAV:  14    -0.976912636634E+03   -0.16690E-05   -0.15627E-06  3630   0.250E-02
   1 F= -.97691264E+03 E0= -.97691264E+03  d E =-.799762E-38
  in kB       0.27332     3.08447     0.53624    -0.14807    -0.00149    -0.04086
  largest force 9.7 meV/Å
point 7
DAV:  14    -0.976912654224E+03    0.12292E-06   -0.11478E-06  3015   0.103E-02
   1 F= -.97691265E+03 E0= -.97691265E+03  d E =-.776334E-37
  in kB       0.31057     3.09041     0.54164    -0.16526    -0.02233    -0.04057
  largest force 20.6 meV/Å
point 8
DAV:  14    -0.976912715815E+03    0.49865E-06   -0.65359E-07  2880   0.776E-03
   1 F= -.97691272E+03 E0= -.97691272E+03  d E =-.523743E-36
  in kB       0.27204     3.06376     0.55166    -0.16178     0.00075    -0.03697
  largest force 8.5 meV/Å
point 9
DAV:  14    -0.976912620711E+03    0.38724E-06   -0.48211E-07  2880   0.681E-03
   1 F= -.97691262E+03 E0= -.97691262E+03  d E =-.600034E-35
  in kB       0.25460     3.07704     0.52861    -0.17708    -0.00593    -0.03237
  largest force 17.1 meV/Å
point 10
DAV:  14    -0.976912763537E+03   -0.65257E-06   -0.58289E-07  2880   0.793E-03
   1 F= -.97691276E+03 E0= -.97691276E+03  d E =-.167682E-34
  in kB       0.26306     3.06803     0.55523    -0.17531    -0.01039    -0.03184
  largest force 10.1 meV/Å
point 11
DAV:  14    -0.976912568340E+03    0.45761E-06   -0.67275E-07  2925   0.793E-03
   1 F= -.97691257E+03 E0= -.97691257E+03  d E =-.577672E-34
  in kB       0.29896     3.07205     0.53780    -0.14204    -0.00385    -0.04005
  largest force 24.7 meV/Å
point 12
DAV:  14    -0.976912793934E+03    0.23133E-06   -0.55421E-07  2880   0.710E-03
   1 F= -.97691279E+03 E0= -.97691279E+03  d E =-.319096E-34
  in kB       0.27476     3.07023     0.54590    -0.17286    -0.00616    -0.02928
  largest force 7.9 meV/Å
point 13
DAV:  14    -0.976912727011E+03    0.34440E-06   -0.46008E-07  2880   0.755E-03
   1 F= -.97691273E+03 E0= -.97691273E+03  d E =-.457200E-34
  in kB       0.28468     3.07902     0.54028    -0.15887    -0.00446    -0.02999
  largest force 13.4 meV/Å
point 14
DAV:  14    -0.976912780629E+03    0.39450E-06   -0.42045E-07  2880   0.784E-03
   1 F= -.97691278E+03 E0= -.97691278E+03  d E =-.352163E-34
  in kB       0.27591     3.06798     0.54751    -0.17047    -0.00547    -0.03752
  largest force 4.2 meV/Å
point 15
DAV:  14    -0.976912780534E+03   -0.39559E-07   -0.65078E-08  2880   0.299E-03
   1 F= -.97691278E+03 E0= -.97691278E+03  d E =-.353770E-34
  in kB       0.27418     3.06690     0.54604    -0.17088    -0.00567    -0.03764
  largest force 3.5 meV/Å
```

The last point's cell, positions and forces are:

```
  volume of cell :     1986.02
      direct lattice vectors                 reciprocal lattice vectors
    12.183251500 -0.016494900 -0.001752500     0.082018027 -0.045692884 -0.000029561
     5.943129300 10.667826500 -0.000669000     0.000126817  0.093669156 -0.000008131
     0.006237100  0.001317000 15.269243600     0.000009419 -0.000001140  0.065491125

 POSITION                                       TOTAL-FORCE (eV/Angst)
 -----------------------------------------------------------------------------------
      0.53210      0.48330      5.01041         0.000066     -0.000887     -0.001722
      9.98802      1.47502      6.47509         0.002749     -0.002135      0.000645
      6.52964      2.85349      6.47819        -0.000796     -0.001062     -0.000150
      0.53067      0.48351      7.95029         0.000559     -0.000630     -0.002297
     12.23411      2.12468      6.47792         0.000336     -0.000441      0.000009
      7.10042      9.40996      6.47909        -0.000131     -0.000062     -0.000095
     16.49234     10.43749      8.39546         0.000405      0.000138     -0.000044
     16.49471     10.43905      4.55372        -0.000259     -0.000333      0.000008
      3.27390      5.52217      8.34811        -0.000502     -0.000318      0.000329
      3.27237      5.52294      4.60239        -0.000754     -0.000652     -0.000496
     11.84547     10.65436      8.40852        -0.000033     -0.000183      0.000207
     11.84378     10.65451      4.54042        -0.000372     -0.000079      0.000118
      9.37309      5.02222     12.19120        -0.000260      0.001251      0.000087
      9.44983      4.98805      8.37189         0.000421     -0.000277     -0.000009
      3.28369      5.59654      0.75875        -0.000484      0.000725      0.000382
      3.28840      5.59776     12.19258        -0.000094      0.000485     -0.000145
     11.83072     10.64768      0.75754         0.000099      0.000353     -0.000005
     11.83549     10.64862     12.19090         0.000004      0.000093      0.000220
      9.44833      4.98763      4.57748         0.000782     -0.000674      0.000182
      9.36844      5.02104      0.75776         0.000468      0.000795     -0.000227
     13.35886     10.36256      2.63637         0.000020      0.000274      0.000156
      2.53458      4.20500      6.47525        -0.000151     -0.000043      0.000166
      8.48222      6.26752     14.10940        -0.000031     -0.000000      0.000035
      8.50991      6.26084     10.25134         0.000027     -0.000016     -0.000155
      2.82244      4.12535      2.67991        -0.000025      0.000081     -0.000197
     13.36712     10.39430      6.47378         0.000105     -0.000031      0.000052
     14.26469      7.55383      4.59585        -0.000031     -0.000009      0.000065
     14.26616      7.55314      8.35083         0.000083      0.000081      0.000085
      5.50690      6.13812      8.28442        -0.000389      0.000028      0.000240
      5.56672      5.99232     12.15522        -0.000155      0.000073     -0.000068
      8.49620      2.89523      4.62290        -0.000021     -0.000013      0.000253
      8.49850      2.89519      8.32852        -0.000058     -0.000123     -0.000083
     11.76681      5.10913      4.46135         0.000022      0.000322      0.000111
     11.76829      5.10982      8.48709         0.000015      0.000241      0.000040
     10.48748      8.76296      8.39270        -0.000446      0.000289      0.000178
     10.45754      8.76357     12.21731        -0.000220      0.000305      0.000084
      4.70994      1.93322      4.69175        -0.000147      0.000368     -0.000028
      4.71102      1.93295      8.26202        -0.000398      0.000300      0.000089
     13.36228     10.36345     10.31112        -0.000082      0.000011     -0.000003
      2.79354      4.15854     14.11050        -0.000127      0.000064     -0.000001
      8.89005      6.40886      6.47478        -0.000016      0.000009      0.000004
      8.50727      6.26013      2.69827         0.000043     -0.000034      0.000160
      2.82523      4.12610     10.27205         0.000460     -0.000644      0.000081
     13.33571     10.38401     14.10830        -0.000001      0.000121     -0.000046
     14.31781      7.61108     12.18098        -0.000196      0.000005     -0.000140
     14.31293      7.60984      0.76586        -0.000149      0.000091     -0.000029
      5.56204      5.99117      0.79541         0.000014      0.000128      0.000087
      5.50520      6.13967      4.66429        -0.000067      0.000129      0.000461
      8.38087      2.93677     12.14752        -0.000011      0.000101      0.000039
      8.37614      2.93567      0.80255         0.000084      0.000159     -0.000006
     11.69963      5.16786     12.21347        -0.000073      0.000148      0.000024
     11.69494      5.16693      0.73485        -0.000109      0.000106     -0.000004
     10.45267      8.76271      0.73174        -0.000184      0.000207      0.000002
     10.48564      8.76309      4.55675        -0.000485      0.000152      0.000039
      4.69601      1.95230     12.12658         0.000036      0.000117     -0.000049
      4.69148      1.95140      0.82622        -0.000007      0.000167      0.000013
     12.09242      7.34867     10.31635        -0.000735      0.000400      0.000166
     11.98782      7.17589      6.47400         0.000005      0.000446      0.000047
     12.08868      7.34818      2.63190         0.000639      0.000218      0.000094
     12.12905      7.33981     14.10869        -0.000314      0.000069      0.000090
      6.20857      3.79052     10.10308         0.000077      0.000305      0.000439
     16.61987      8.44966      6.47376         0.000644     -0.000374      0.000365
      6.20581      3.78994      2.84844         0.000252     -0.000454      0.000056
      6.18354      3.74694     14.11020        -0.000105      0.000121      0.000089
 -----------------------------------------------------------------------------------
    total drift:                                0.015876     -0.001180      0.004155
```

Strain 3 is ε₃ = 1%.

```
point 1
DAV:  18    -0.976877164986E+03   -0.52141E-06   -0.16883E-06  4185   0.112E-02
   1 F= -.97687716E+03 E0= -.97687716E+03  d E =-.236593E-21
  in kB      -2.86082    -3.07665    -9.45085     0.22875    -0.00422    -0.00375
  largest force 97.5 meV/Å
point 2
DAV:  12    -0.976890328352E+03   -0.30283E-05   -0.18080E-05  6135   0.196E-02
   1 F= -.97689033E+03 E0= -.97689033E+03  d E =-.117294E-18
  in kB      -1.14333    -1.31950    -7.04964     0.18598    -0.02012    -0.02331
  largest force 18.8 meV/Å
point 3
DAV:   9    -0.976890546160E+03    0.17888E-05   -0.10943E-05  5625   0.205E-02
   1 F= -.97689055E+03 E0= -.97689055E+03  d E =-.752589E-17
  in kB      -1.01551    -1.32872    -7.13429     0.18985     0.01632    -0.01643
  largest force 15.6 meV/Å
point 4
DAV:   8    -0.976890838207E+03   -0.24806E-05   -0.12324E-05  5955   0.186E-02
   1 F= -.97689084E+03 E0= -.97689084E+03  d E =-.243935E-15
  in kB      -1.15095    -1.46898    -7.28404     0.23563    -0.01154    -0.02463
  largest force 11.6 meV/Å
point 5
DAV:  14    -0.976890900501E+03   -0.13549E-05   -0.12855E-06  3075   0.756E-03
   1 F= -.97689090E+03 E0= -.97689090E+03  d E =-.699144E-14
  in kB      -1.17928    -1.49975    -7.29347     0.21715     0.00131    -0.00193
  largest force 13.5 meV/Å
point 6
DAV:  14    -0.976890998670E+03   -0.43991E-06   -0.10640E-06  3015   0.913E-03
   1 F= -.97689100E+03 E0= -.97689100E+03  d E =-.320125E-13
  in kB      -1.12470    -1.43025    -7.26204     0.22433    -0.01002    -0.01498
  largest force 5.0 meV/Å
point 7
DAV:  14    -0.976891005880E+03   -0.57429E-07   -0.68752E-07  2880   0.847E-03
   1 F= -.97689101E+03 E0= -.97689101E+03  d E =-.757850E-13
  in kB      -1.11511    -1.43103    -7.25506     0.23160    -0.00819    -0.00291
  largest force 6.4 meV/Å
point 8
DAV:  14    -0.976891044168E+03   -0.93925E-07   -0.50106E-07  2880   0.850E-03
   1 F= -.97689104E+03 E0= -.97689104E+03  d E =-.152390E-12
  in kB      -1.13050    -1.43768    -7.26878     0.23184    -0.00701    -0.00886
  largest force 7.6 meV/Å
point 9
DAV:  14    -0.976891103949E+03    0.13469E-06   -0.56014E-07  2880   0.870E-03
   1 F= -.97689110E+03 E0= -.97689110E+03  d E =-.225430E-12
  in kB      -1.11195    -1.44101    -7.26507     0.23883    -0.01998    -0.01074
  largest force 6.1 meV/Å
point 10
DAV:  14    -0.976891089718E+03   -0.16783E-06   -0.48337E-07  2880   0.792E-03
   1 F= -.97689109E+03 E0= -.97689109E+03  d E =-.271482E-12
  in kB      -1.12082    -1.44222    -7.26643     0.22930    -0.01407    -0.00357
  largest force 6.6 meV/Å
point 11
DAV:  14    -0.976891074203E+03   -0.14411E-06   -0.59403E-07  2880   0.832E-03
   1 F= -.97689107E+03 E0= -.97689107E+03  d E =-.314189E-12
  in kB      -1.10306    -1.42924    -7.26524     0.24145    -0.00290     0.00101
  largest force 6.9 meV/Å
point 12
DAV:  14    -0.976891116445E+03    0.48523E-07   -0.48551E-07  2880   0.764E-03
   1 F= -.97689112E+03 E0= -.97689112E+03  d E =-.389385E-12
  in kB      -1.11255    -1.43628    -7.26192     0.23342    -0.01325    -0.00638
  largest force 4.1 meV/Å
point 13
DAV:  14    -0.976891117303E+03   -0.23414E-07   -0.68701E-08  2880   0.315E-03
   1 F= -.97689112E+03 E0= -.97689112E+03  d E =-.440652E-12
  in kB      -1.11397    -1.43691    -7.26118     0.23296    -0.01324    -0.00640
  largest force 3.9 meV/Å
```

The last point's cell, positions and forces are:

```
  volume of cell :     2026.14
      direct lattice vectors                 reciprocal lattice vectors
    12.183251500 -0.016661500 -0.001770000     0.082018027 -0.045235955 -0.000029269
     5.943129300 10.775582300 -0.000675700     0.000126817  0.092732464 -0.000008050
     0.006237100  0.001330300 15.421936000     0.000009419 -0.000001129  0.064842698

 POSITION                                       TOTAL-FORCE (eV/Angst)
 -----------------------------------------------------------------------------------
      0.49297      0.47127      5.07113         0.001317     -0.003611     -0.000306
      9.95734      1.48617      6.52634         0.002562      0.001948      0.000881
      6.53379      2.84365      6.54378         0.000965      0.001049      0.000169
      0.49559      0.47793      7.98973         0.000456     -0.000889      0.003372
     12.21386      2.13523      6.52594         0.000234     -0.000633     -0.000697
      7.08086      9.50218      6.53464        -0.000262     -0.000890     -0.001782
     16.46561     10.52694      8.43907         0.001093      0.000229     -0.000221
     16.46116     10.52056      4.62958        -0.001023     -0.000721     -0.000507
      3.27021      5.57115      8.42861        -0.000232      0.001145      0.000084
      3.26788      5.56980      4.65617        -0.001532      0.000120     -0.000293
     11.86034     10.75224      8.49387         0.001528     -0.000704     -0.001016
     11.85832     10.75227      4.58748         0.001381     -0.000078     -0.000607
      9.36899      5.09264     12.31421        -0.001051      0.000828      0.000888
      9.44857      5.04935      8.45709        -0.000721      0.000863      0.000920
      3.27905      5.63931      0.76904         0.000145     -0.000313      0.001328
      3.28441      5.64031     12.31461        -0.000756     -0.000039      0.000456
     11.84489     10.75375      0.76818        -0.000143      0.000586     -0.000508
     11.85018     10.75468     12.31283         0.000028      0.000342     -0.000598
      9.44654      5.05080      4.62405        -0.001637      0.000381      0.000715
      9.36369      5.09213      0.76745        -0.001072      0.000881      0.000395
     13.36053     10.43586      2.66309         0.000001     -0.000037     -0.000141
      2.53570      4.25252      6.54335         0.000349      0.000125      0.000071
      8.47480      6.32478     14.25180        -0.000305     -0.000163     -0.000062
      8.50717      6.31603     10.35215        -0.000168      0.000117      0.000068
      2.83477      4.17400      2.71507         0.000345     -0.000214     -0.000022
     13.37463     10.50108      6.53974         0.000063      0.000008     -0.000372
     14.26059      7.60648      4.65142        -0.000222      0.000022      0.000237
     14.26243      7.60772      8.42872        -0.000286     -0.000025     -0.000194
      5.50182      6.19019      8.36416         0.000230      0.000043     -0.000381
      5.56515      6.02702     12.27620         0.000197     -0.000040     -0.000051
      8.49414      2.95585      4.66929         0.000121     -0.000299      0.000128
      8.49811      2.95396      8.41125        -0.000366      0.000296     -0.000058
     11.76415      5.19585      4.50089        -0.000131     -0.000043     -0.000147
     11.76633      5.19448      8.57917        -0.000114     -0.000034      0.000032
     10.50519      8.85359      8.46970        -0.000093      0.000005      0.000046
     10.46991      8.86657     12.33717         0.000203     -0.000113      0.000054
      4.74099      1.93771      4.72622         0.000282     -0.000082      0.000136
      4.74267      1.93768      8.35850         0.000192      0.000155      0.000393
     13.36433     10.43598     10.41666         0.000145      0.000094     -0.000051
      2.80952      4.20256     14.25310        -0.000396      0.000288     -0.000094
      8.90114      6.46897      6.54140        -0.000020      0.000074     -0.000230
      8.50243      6.31590      2.72972         0.000090     -0.000117     -0.000103
      2.83879      4.17476     10.36949        -0.000020      0.000348     -0.000147
     13.33614     10.46169     14.25112        -0.000052      0.000038     -0.000264
     14.31444      7.65865     12.30416         0.000297      0.000299     -0.000358
     14.30974      7.65801      0.77521         0.000112     -0.000124     -0.000075
      5.55979      6.02625      0.80621         0.000143     -0.000246     -0.000249
      5.49976      6.18824      4.71972        -0.000422     -0.000053     -0.000975
      8.37435      3.00565     12.26736         0.000089     -0.000031     -0.000049
      8.36916      3.00505      0.81432         0.000095     -0.000000      0.000014
     11.69402      5.27448     12.33918        -0.000077     -0.000058     -0.000108
     11.68873      5.27392      0.74228        -0.000131      0.000115     -0.000137
     10.46470      8.86565      0.74467         0.000169     -0.000254     -0.000369
     10.50357      8.85344      4.61237         0.000072      0.000007     -0.000308
      4.73727      1.97182     12.24830        -0.000162     -0.000034      0.000369
      4.73172      1.97071      0.83477        -0.000066      0.000033      0.000331
     12.09029      7.44168     10.41944         0.000061     -0.000370     -0.000260
     11.98354      7.24409      6.54057        -0.000283     -0.000174     -0.000136
     12.08723      7.44212      2.66130        -0.000251      0.000025     -0.000255
     12.12293      7.44051     14.25141         0.000406     -0.000441      0.000247
      6.20936      3.84198     10.20348        -0.000228      0.000520      0.000313
     16.61011      8.51483      6.53868        -0.000370      0.000234     -0.000857
      6.20452      3.84160      2.87851        -0.000255     -0.000467      0.000721
      6.18521      3.79591     14.25211        -0.000524      0.000073      0.000619
 -----------------------------------------------------------------------------------
    total drift:                               -0.013316     -0.022046     -0.000041
```

Strain 3 reversed is ε₃ = −1%.

```
point 1
DAV:  19    -0.976878169510E+03   -0.83310E-06   -0.14910E-06  4155   0.106E-02
   1 F= -.97687817E+03 E0= -.97687817E+03  d E =-.216068E-16
  in kB       2.07164     2.41895     8.94331    -0.24811    -0.00479    -0.00183
  largest force 104.5 meV/Å
point 2
DAV:  11    -0.976891995993E+03   -0.27257E-05   -0.27722E-05  7080   0.247E-02
   1 F= -.97689200E+03 E0= -.97689200E+03  d E =-.180109E-40
  in kB       0.21990     0.51652     6.49395    -0.21500    -0.00095     0.00117
  largest force 17.1 meV/Å
point 3
DAV:  11    -0.976891625728E+03    0.32612E-06   -0.34813E-06  4425   0.129E-02
   1 F= -.97689163E+03 E0= -.97689163E+03  d E =-.871577E-36
  in kB       0.18950     0.51443     6.50594    -0.19179    -0.02616     0.00106
  largest force 31.2 meV/Å
point 4
DAV:  11    -0.976892627206E+03   -0.11192E-06   -0.15853E-06  3975   0.112E-02
   1 F= -.97689263E+03 E0= -.97689263E+03  d E =-.253724E-37
  in kB       0.33185     0.63450     6.60912    -0.20916    -0.00866    -0.00118
  largest force 8.3 meV/Å
point 5
DAV:  14    -0.976892398667E+03    0.15876E-05   -0.91059E-06  4815   0.170E-02
   1 F= -.97689240E+03 E0= -.97689240E+03  d E =-.387898E-33
  in kB       0.38850     0.72693     6.72240    -0.19976    -0.00762    -0.01469
  largest force 26.4 meV/Å
point 6
DAV:  14    -0.976892737808E+03   -0.14740E-06   -0.73869E-07  3015   0.834E-03
   1 F= -.97689274E+03 E0= -.97689274E+03  d E =-.581766E-30
  in kB       0.34909     0.67667     6.66015    -0.20351    -0.00852    -0.00229
  largest force 5.0 meV/Å
point 7
DAV:  14    -0.976892707515E+03    0.11086E-06   -0.66778E-07  3150   0.853E-03
   1 F= -.97689271E+03 E0= -.97689271E+03  d E =-.316710E-28
  in kB       0.33071     0.67477     6.66912    -0.19344    -0.00404    -0.00683
  largest force 12.4 meV/Å
point 8
DAV:  14    -0.976892759981E+03   -0.15274E-06   -0.50275E-07  2880   0.818E-03
   1 F= -.97689276E+03 E0= -.97689276E+03  d E =-.437831E-27
  in kB       0.33590     0.67105     6.64789    -0.19452    -0.01045    -0.00453
  largest force 6.5 meV/Å
point 9
DAV:  14    -0.976892683126E+03    0.20595E-06   -0.46555E-07  2880   0.737E-03
   1 F= -.97689268E+03 E0= -.97689268E+03  d E =-.290973E-26
  in kB       0.33317     0.66265     6.64249    -0.20386    -0.00501    -0.00933
  largest force 12.5 meV/Å
point 10
DAV:  14    -0.976892752545E+03    0.19145E-06   -0.42617E-07  2880   0.663E-03
   1 F= -.97689275E+03 E0= -.97689275E+03  d E =-.729584E-26
  in kB       0.34147     0.66996     6.66201    -0.20073    -0.01184    -0.00569
  largest force 6.9 meV/Å
point 11
DAV:  14    -0.976892719720E+03   -0.78107E-07   -0.40067E-07  2880   0.734E-03
   1 F= -.97689272E+03 E0= -.97689272E+03  d E =-.135489E-25
  in kB       0.34886     0.68129     6.65395    -0.18767    -0.00763    -0.01021
  largest force 8.3 meV/Å
point 12
DAV:  14    -0.976892749244E+03    0.14229E-06   -0.43406E-07  2880   0.755E-03
   1 F= -.97689275E+03 E0= -.97689275E+03  d E =-.189559E-25
  in kB       0.34811     0.67643     6.64979    -0.20635    -0.00713    -0.01005
  largest force 7.4 meV/Å
point 13
DAV:  14    -0.976892780741E+03    0.10601E-07   -0.44280E-07  2880   0.751E-03
   1 F= -.97689278E+03 E0= -.97689278E+03  d E =-.320439E-25
  in kB       0.34390     0.67569     6.64426    -0.19728    -0.00734    -0.00500
  largest force 7.3 meV/Å
point 14
DAV:  14    -0.976892691512E+03    0.45951E-06   -0.41519E-07  2880   0.689E-03
   1 F= -.97689269E+03 E0= -.97689269E+03  d E =-.408446E-25
  in kB       0.38234     0.71667     6.63094    -0.18699    -0.00769    -0.00595
  largest force 19.1 meV/Å
point 15
DAV:  14    -0.976892738293E+03   -0.58018E-07   -0.56358E-07  2880   0.843E-03
   1 F= -.97689274E+03 E0= -.97689274E+03  d E =-.285340E-25
  in kB       0.36541     0.68972     6.64860    -0.19448    -0.01060    -0.01028
  largest force 12.0 meV/Å
point 16
DAV:  14    -0.976892785006E+03    0.30869E-06   -0.49950E-07  2880   0.776E-03
   1 F= -.97689279E+03 E0= -.97689279E+03  d E =-.468368E-25
  in kB       0.32805     0.67918     6.62238    -0.20126    -0.00654    -0.00380
  largest force 11.5 meV/Å
point 17
DAV:  14    -0.976892790840E+03   -0.45387E-07   -0.61167E-07  2880   0.841E-03
   1 F= -.97689279E+03 E0= -.97689279E+03  d E =-.461710E-25
  in kB       0.36884     0.68657     6.64290    -0.19670    -0.00306    -0.00793
  largest force 13.1 meV/Å
point 18
DAV:  14    -0.976892806870E+03    0.10271E-06   -0.78467E-07  2925   0.806E-03
   1 F= -.97689281E+03 E0= -.97689281E+03  d E =-.410849E-25
  in kB       0.36146     0.69334     6.64521    -0.19509    -0.00736    -0.00492
  largest force 8.9 meV/Å
point 19
DAV:  18    -0.976892736926E+03   -0.21949E-05   -0.17396E-06  4230   0.111E-02
   1 F= -.97689274E+03 E0= -.97689274E+03  d E =-.197329E-13
  in kB       0.33513     0.66485     6.64457    -0.20529    -0.00907    -0.00224
  largest force 3.2 meV/Å
point 20
DAV:  14    -0.976892738844E+03    0.26092E-07   -0.16594E-07  3555   0.483E-03
   1 F= -.97689274E+03 E0= -.97689274E+03  d E =-.565638E-11
  in kB       0.33691     0.66660     6.64706    -0.20528    -0.00907    -0.00226
  largest force 3.7 meV/Å
```

The last point's cell, positions and forces are:

```
  volume of cell :     1986.02
      direct lattice vectors                 reciprocal lattice vectors
    12.183251500 -0.016661500 -0.001735000     0.082018027 -0.045235955 -0.000029860
     5.943129300 10.775582300 -0.000662300     0.000126817  0.092732464 -0.000008213
     0.006237100  0.001330300 15.116551200     0.000009419 -0.000001129  0.066152651

 POSITION                                       TOTAL-FORCE (eV/Angst)
 -----------------------------------------------------------------------------------
      0.53569      0.46696      4.93969        -0.003058      0.001686      0.001101
     10.01347      1.50124      6.39686         0.000431     -0.001211      0.001310
      6.58026      2.72988      6.41273         0.000436     -0.000341     -0.000008
      0.53560      0.46800      7.87016        -0.001724      0.000185      0.000329
     12.26913      2.12275      6.40231        -0.001490      0.001233      0.000065
      7.09857      9.49399      6.40548        -0.000172      0.000850      0.000473
     16.49397     10.54425      8.31760        -0.000719      0.000245     -0.000224
     16.49147     10.54127      4.49369         0.000025      0.000974      0.000099
      3.26827      5.58993      8.26520         0.000220     -0.000187     -0.000234
      3.26541      5.58880      4.55899         0.000381     -0.000069      0.000219
     11.85259     10.75123      8.32846        -0.000505     -0.000257     -0.000211
     11.85028     10.75112      4.49361        -0.000131      0.000099     -0.000001
      9.36378      5.08963     12.07210        -0.000215     -0.000769     -0.000143
      9.44621      5.04335      8.28911         0.000047     -0.000150     -0.000199
      3.27257      5.64356      0.75236        -0.000015      0.000845     -0.000203
      3.27791      5.64464     12.07187        -0.000182      0.000766     -0.000294
     11.83438     10.75702      0.75315        -0.000119      0.000444      0.000008
     11.83962     10.75796     12.06844        -0.000076      0.000493     -0.000025
      9.44396      5.04493      4.53302         0.000025     -0.000334     -0.000308
      9.35846      5.08902      0.75025        -0.000151     -0.000706     -0.000018
     13.37352     10.45850      2.60977        -0.000144     -0.000771     -0.000022
      2.54538      4.25049      6.41302         0.000164      0.000206     -0.000010
      8.46490      6.34175     13.96951         0.001219      0.000255     -0.000028
      8.49878      6.32841     10.14437         0.000652     -0.000058      0.000118
      2.80980      4.17100      2.66043         0.000633     -0.000363      0.000173
     13.39075     10.54080      6.40993         0.000419      0.000412     -0.000203
     14.25723      7.62295      4.55335         0.000269     -0.000036     -0.000289
     14.25925      7.62369      8.26647         0.000291      0.000009      0.000306
      5.49407      6.22365      8.21586         0.000485      0.000410     -0.000236
      5.55615      6.03595     12.03505         0.000403      0.000679     -0.000416
      8.52129      2.93693      4.56373         0.000494     -0.000177     -0.000281
      8.52502      2.93515      8.25739         0.000304      0.000034     -0.000394
     11.76178      5.16956      4.41611         0.000410     -0.000712     -0.000289
     11.76413      5.16883      8.40480         0.000497     -0.000740      0.000417
     10.48965      8.86022      8.30029         0.000277     -0.000392     -0.000303
     10.45523      8.87304     12.09324        -0.001456      0.000490     -0.000624
      4.71586      1.92460      4.63617        -0.000042     -0.000369     -0.000584
      4.71790      1.92470      8.18996         0.000316     -0.000141     -0.000184
     13.37747     10.45863     10.21070        -0.000092     -0.000623      0.000226
      2.77613      4.19580     13.97065         0.001995     -0.001203     -0.000038
      8.87048      6.47108      6.41187         0.000432     -0.000283      0.000048
      8.49430      6.32835      2.67824         0.000750     -0.000034     -0.000185
      2.81416      4.17211     10.16421         0.000505     -0.000217     -0.000189
     13.34698     10.48566     13.96869        -0.000827     -0.001629      0.000042
     14.32362      7.66995     12.05773        -0.000643     -0.000649      0.000841
     14.31878      7.66912      0.76199        -0.000763     -0.000649     -0.000579
      5.55082      6.03493      0.78826         0.000229      0.000779      0.000040
      5.49140      6.22240      4.60665         0.000537      0.000115      0.000186
      8.38263      2.99718     12.02425         0.000170     -0.000175     -0.000285
      8.37746      2.99646      0.79840         0.000070     -0.000180     -0.000190
     11.69012      5.24954     12.09616         0.000392      0.000013      0.000145
     11.68481      5.24890      0.72568         0.000328      0.000089      0.000020
     10.45003      8.87213      0.72887        -0.001525      0.000602      0.000840
     10.48778      8.85991      4.52222         0.000040     -0.000387      0.000475
      4.70865      1.96190     12.00087         0.000196      0.000141      0.000009
      4.70310      1.96072      0.82369         0.000149      0.000072     -0.000373
     12.08543      7.42998     10.21340        -0.000339      0.000124      0.000145
     11.97570      7.23478      6.41077         0.000420     -0.000618     -0.000142
     12.08194      7.43017      2.60773        -0.000158      0.000113     -0.000021
     12.12377      7.43243     13.96887        -0.000879      0.000359      0.000157
      6.20211      3.83663      9.98242         0.000068      0.000373     -0.000007
     16.61518      8.54141      6.40828         0.000114      0.000127     -0.000124
      6.19722      3.83576      2.84048         0.000371      0.000238      0.000165
      6.17377      3.78246     13.96995         0.000259      0.000972     -0.000092
 -----------------------------------------------------------------------------------
    total drift:                               -0.012879      0.007334     -0.006919
```

Strain 4 is ε₄ = 1.5%.

```
point 1
DAV:  20    -0.976890933815E+03   -0.29723E-05   -0.41530E-06  4485   0.103E-02
   1 F= -.97689093E+03 E0= -.97689093E+03  d E =-.101501E-25
  in kB      -0.40008    -0.25630    -0.46584    -0.01191    -4.71220     0.34178
  largest force 163.5 meV/Å
point 2
DAV:  13    -0.976915592599E+03   -0.20680E-05   -0.83784E-06  5205   0.157E-02
   1 F= -.97691559E+03 E0= -.97691559E+03  d E =-.992419E-20
  in kB      -0.42749    -0.32953    -0.55729     0.00957    -1.51595     0.35386
  largest force 34.0 meV/Å
point 3
DAV:  10    -0.976917023094E+03   -0.26341E-05   -0.11232E-05  5310   0.174E-02
   1 F= -.97691702E+03 E0= -.97691702E+03  d E =-.163267E-17
  in kB      -0.45861    -0.37283    -0.60103    -0.00713    -1.80602     0.10001
  largest force 23.3 meV/Å
point 4
DAV:   8    -0.976917242728E+03   -0.21096E-05   -0.15315E-05  6210   0.180E-02
   1 F= -.97691724E+03 E0= -.97691724E+03  d E =-.976946E-16
  in kB      -0.42361    -0.38210    -0.59890    -0.04422    -1.95243     0.15989
  largest force 20.7 meV/Å
point 5
DAV:  14    -0.976917352326E+03    0.13815E-06   -0.67753E-07  3285   0.826E-03
   1 F= -.97691735E+03 E0= -.97691735E+03  d E =-.876039E-13
  in kB      -0.45374    -0.40897    -0.58032    -0.01415    -1.92081     0.24221
  largest force 18.3 meV/Å
point 6
DAV:  14    -0.976917423233E+03    0.50450E-06   -0.80123E-07  2925   0.831E-03
   1 F= -.97691742E+03 E0= -.97691742E+03  d E =-.485317E-43
  in kB      -0.42217    -0.38589    -0.55158    -0.01436    -1.84456     0.19554
  largest force 24.1 meV/Å
point 7
DAV:  14    -0.976917561527E+03    0.38745E-06   -0.75498E-07  2880   0.839E-03
   1 F= -.97691756E+03 E0= -.97691756E+03  d E =-.135730E-38
  in kB      -0.41180    -0.36873    -0.57848    -0.02018    -1.83783     0.18473
  largest force 12.1 meV/Å
point 8
DAV:  14    -0.976917485610E+03   -0.33964E-07   -0.65908E-07  2880   0.735E-03
   1 F= -.97691749E+03 E0= -.97691749E+03  d E =-.141462E-36
  in kB      -0.39909    -0.38652    -0.56982    -0.01125    -1.86824     0.20878
  largest force 11.6 meV/Å
point 9
DAV:  14    -0.976917582502E+03   -0.32676E-06   -0.61917E-07  2880   0.769E-03
   1 F= -.97691758E+03 E0= -.97691758E+03  d E =-.414908E-35
  in kB      -0.40400    -0.37359    -0.57429     0.00590    -1.87674     0.21464
  largest force 10.1 meV/Å
point 10
DAV:  14    -0.976917598884E+03   -0.20351E-07   -0.51978E-07  2880   0.793E-03
   1 F= -.97691760E+03 E0= -.97691760E+03  d E =-.328494E-34
  in kB      -0.40882    -0.37003    -0.57588    -0.02109    -1.85996     0.20257
  largest force 10.0 meV/Å
point 11
DAV:  14    -0.976917523927E+03    0.15686E-06   -0.35557E-07  2880   0.636E-03
   1 F= -.97691752E+03 E0= -.97691752E+03  d E =-.134721E-33
  in kB      -0.40228    -0.36895    -0.56919    -0.01092    -1.84821     0.19033
  largest force 9.7 meV/Å
point 12
DAV:  14    -0.976917580181E+03   -0.32970E-06   -0.66057E-07  2880   0.893E-03
   1 F= -.97691758E+03 E0= -.97691758E+03  d E =-.368749E-33
  in kB      -0.39850    -0.37395    -0.57722     0.00268    -1.87438     0.20771
  largest force 7.0 meV/Å
point 13
DAV:  14    -0.976917591656E+03   -0.25851E-07   -0.44529E-07  2880   0.770E-03
   1 F= -.97691759E+03 E0= -.97691759E+03  d E =-.345866E-11
  in kB      -0.40878    -0.37767    -0.57428    -0.01112    -1.87581     0.21034
  largest force 9.0 meV/Å
point 14
DAV:  14    -0.976917570165E+03   -0.34796E-06   -0.57616E-07  2880   0.876E-03
   1 F= -.97691757E+03 E0= -.97691757E+03  d E =-.416466E-11
  in kB      -0.40287    -0.36210    -0.57211    -0.00980    -1.85986     0.19746
  largest force 6.7 meV/Å
point 15
DAV:  14    -0.976917560046E+03    0.35324E-06   -0.56517E-07  2880   0.848E-03
   1 F= -.97691756E+03 E0= -.97691756E+03  d E =-.517986E-11
  in kB      -0.39736    -0.36938    -0.57240    -0.00784    -1.86782     0.19180
  largest force 6.2 meV/Å
point 16
DAV:  14    -0.976917598239E+03   -0.13679E-07   -0.50173E-07  2880   0.728E-03
   1 F= -.97691760E+03 E0= -.97691760E+03  d E =-.554746E-11
  in kB      -0.39242    -0.36744    -0.57224    -0.00469    -1.87097     0.20588
  largest force 8.3 meV/Å
point 17
DAV:  14    -0.976917584800E+03   -0.45067E-06   -0.73403E-07  2880   0.810E-03
   1 F= -.97691758E+03 E0= -.97691758E+03  d E =-.579197E-11
  in kB      -0.40706    -0.37664    -0.56980    -0.01051    -1.87119     0.20001
  largest force 8.9 meV/Å
point 18
DAV:  14    -0.976917518168E+03   -0.89131E-06   -0.48862E-07  2880   0.799E-03
   1 F= -.97691752E+03 E0= -.97691752E+03  d E =-.595350E-11
  in kB      -0.37406    -0.34738    -0.56704    -0.00963    -1.86033     0.18946
  largest force 9.2 meV/Å
point 19
DAV:  14    -0.976917562091E+03   -0.48002E-06   -0.49077E-07  2880   0.705E-03
   1 F= -.97691756E+03 E0= -.97691756E+03  d E =-.659310E-11
  in kB      -0.39515    -0.36649    -0.57079    -0.00756    -1.86782     0.19189
  largest force 6.0 meV/Å
point 20
DAV:  14    -0.976917560945E+03   -0.25655E-07   -0.94568E-08  2880   0.361E-03
   1 F= -.97691756E+03 E0= -.97691756E+03  d E =-.679362E-11
  in kB      -0.39830    -0.36987    -0.57285    -0.00779    -1.86762     0.19159
  largest force 5.9 meV/Å
```

The last point's cell, positions and forces are:

```
  volume of cell :     2005.97
      direct lattice vectors                 reciprocal lattice vectors
    12.183251500 -0.016674600 -0.001877500     0.082018027 -0.045238278  0.000309726
     5.943129300 10.775577300  0.080147900     0.000126817  0.092737742 -0.000703664
     0.006237100  0.115849600 15.269253600     0.000009419 -0.000492340  0.065494818

 POSITION                                       TOTAL-FORCE (eV/Angst)
 -----------------------------------------------------------------------------------
      0.51499      0.54084      5.00834        -0.000199     -0.001341     -0.000440
      9.99009      1.53519      6.49016        -0.004676      0.003103     -0.001859
      6.55220      2.83544      6.50554         0.001640     -0.002302      0.004201
      0.51730      0.50092      7.92663         0.001555     -0.000629     -0.000421
     12.24195      2.17941      6.49113         0.001063     -0.000009     -0.002051
      7.09068      9.54677      6.52459        -0.000485      0.000002     -0.000060
     16.47933     10.56477      8.44348        -0.000055      0.002006     -0.000752
     16.47951     10.59900      4.62886        -0.000386     -0.000500     -0.000382
      3.26557      5.63976      8.39228         0.000081     -0.000332      0.000050
      3.26995      5.61720      4.65259         0.000844     -0.000524      0.000068
     11.85280     10.81430      8.47863         0.000255     -0.000304     -0.000380
     11.85826     10.78588      4.60791         0.001145     -0.000267     -0.001922
      9.36724      5.17938     12.23915        -0.000783      0.001378     -0.000076
      9.44899      5.09928      8.41917        -0.000747      0.001340     -0.000473
      3.27577      5.64963      0.80168        -0.000164     -0.001089     -0.000746
      3.28139      5.73227     12.23390        -0.000976     -0.001131     -0.000204
     11.83980     10.76304      0.82745         0.000419     -0.000215     -0.000163
     11.84519     10.84602     12.25806         0.000856     -0.000018     -0.000551
      9.44221      5.09149      4.62504         0.000303     -0.001023     -0.000305
      9.36001      5.10008      0.80535        -0.000514      0.000877     -0.000215
     13.36850     10.46151      2.70018         0.000359     -0.000075      0.000113
      2.54043      4.30041      6.52856        -0.000323     -0.000152     -0.000375
      8.46960      6.43910     14.14527         0.000075      0.000071      0.000313
      8.50429      6.39171     10.28362        -0.000066      0.000065      0.000460
      2.82712      4.19584      2.73866        -0.000189     -0.000087     -0.000326
     13.38293     10.56987      6.54180         0.000068     -0.000101      0.000014
     14.26113      7.65272      4.64790         0.000296      0.000010     -0.000106
     14.25871      7.67494      8.39299         0.000223      0.000066      0.000151
      5.49656      6.26162      8.32246        -0.000089     -0.000191      0.000031
      5.56113      6.11821     12.17346         0.000015     -0.000147      0.000602
      8.50280      2.99091      4.66430        -0.000001     -0.000124      0.000429
      8.51502      2.99668      8.38031         0.000330     -0.000140      0.000545
     11.76139      5.22194      4.51892         0.000271     -0.000177     -0.000021
     11.76558      5.23944      8.55326        -0.000016      0.000062     -0.000223
     10.49700      8.91715      8.43405        -0.000307      0.000367      0.000270
     10.46303      8.95921     12.26206        -0.000052      0.000080      0.000128
      4.72878      1.96056      4.70507         0.000279      0.000104      0.000820
      4.72799      1.99706      8.29922         0.000005      0.000381      0.000865
     13.36963     10.52934     10.37762         0.000097      0.000115      0.000003
      2.79379      4.30527     14.16195        -0.000207      0.000038     -0.000173
      8.88551      6.51875      6.52106        -0.000103      0.000082      0.000360
      8.49645      6.34990      2.73957        -0.000110     -0.000085      0.000308
      2.82116      4.24768     10.31833         0.000035     -0.000129     -0.000231
     13.34192     10.57805     14.17503         0.000046     -0.000113      0.000008
     14.31926      7.75442     12.22651        -0.000044     -0.000010     -0.000328
     14.31350      7.67092      0.81397         0.000133     -0.000098     -0.000207
      5.55472      6.04283      0.81650        -0.000076     -0.000240      0.000423
      5.49707      6.24695      4.69526         0.000085     -0.000012      0.000097
      8.38143      3.08857     12.19817         0.000097     -0.000191     -0.000049
      8.37035      3.01108      0.85861         0.000118      0.000059     -0.000104
     11.69266      5.35142     12.28230        -0.000133     -0.000019     -0.000246
     11.68595      5.27022      0.79831         0.000155     -0.000117     -0.000315
     10.45567      8.87813      0.78417         0.000264     -0.000128      0.000111
     10.49601      8.89354      4.61689         0.000101     -0.000045     -0.000179
      4.72278      2.05708     12.16063        -0.000179      0.000116      0.000498
      4.71869      1.97231      0.86396        -0.000006      0.000222      0.000865
     12.08828      7.50776     10.36941         0.000134      0.000586     -0.000263
     11.97949      7.28734      6.52848         0.000252      0.000546      0.000905
     12.08386      7.46193      2.68751         0.000887     -0.000039     -0.000320
     12.12277      7.54302     14.16366        -0.000776     -0.000630      0.000452
      6.20821      3.90178     10.12843        -0.000024      0.000888      0.000281
     16.61343      8.57534      6.51453        -0.000176      0.000275      0.000028
      6.19863      3.87255      2.89448         0.000081     -0.000315      0.000519
      6.17971      3.89677     14.14694        -0.000702      0.000208      0.000544
 -----------------------------------------------------------------------------------
    total drift:                               -0.011682     -0.009727     -0.023600
```

Strain 4 reversed is ε₄ = −1.5%.

```
point 1
DAV:  19    -0.976891105501E+03   -0.17244E-05   -0.13624E-06  4155   0.927E-03
   1 F= -.97689111E+03 E0= -.97689111E+03  d E =-.316863E-19
  in kB      -0.40468    -0.25234    -0.46937    -0.00931     4.70453    -0.34887
  largest force 163.0 meV/Å
point 2
DAV:  11    -0.976916434528E+03   -0.21810E-05   -0.16528E-05  6180   0.190E-02
   1 F= -.97691643E+03 E0= -.97691643E+03  d E =-.376826E-14
  in kB      -0.39860    -0.36439    -0.52424    -0.02877     1.50883    -0.34387
  largest force 31.6 meV/Å
point 3
DAV:  11    -0.976917636620E+03   -0.47238E-06   -0.39237E-06  4305   0.158E-02
   1 F= -.97691764E+03 E0= -.97691764E+03  d E =-.306977E-12
  in kB      -0.43522    -0.37873    -0.58368     0.02165     1.75667    -0.13417
  largest force 16.2 meV/Å
point 4
DAV:  10    -0.976917896514E+03   -0.38839E-07   -0.21590E-05  5955   0.145E-02
   1 F= -.97691790E+03 E0= -.97691790E+03  d E =-.848498E-11
  in kB      -0.38465    -0.39265    -0.56134    -0.03644     1.90094    -0.18623
  largest force 19.6 meV/Å
point 5
DAV:  14    -0.976917912401E+03   -0.67645E-07   -0.14782E-06  3285   0.121E-02
   1 F= -.97691791E+03 E0= -.97691791E+03  d E =-.899776E-42
  in kB      -0.41041    -0.42135    -0.56387     0.00802     1.86958    -0.26618
  largest force 15.6 meV/Å
point 6
DAV:  14    -0.976918155214E+03   -0.13738E-05   -0.18162E-06  3465   0.102E-02
   1 F= -.97691816E+03 E0= -.97691816E+03  d E =-.576355E-39
  in kB      -0.38126    -0.37433    -0.57387    -0.00127     1.82355    -0.19240
  largest force 10.9 meV/Å
point 7
DAV:  14    -0.976918079528E+03   -0.10387E-05   -0.55690E-07  2880   0.660E-03
   1 F= -.97691808E+03 E0= -.97691808E+03  d E =-.351557E-37
  in kB      -0.40423    -0.37384    -0.57216    -0.01584     1.83103    -0.19773
  largest force 18.2 meV/Å
point 8
DAV:  14    -0.976918170274E+03    0.14476E-05   -0.52713E-07  2880   0.763E-03
   1 F= -.97691817E+03 E0= -.97691817E+03  d E =-.857449E-36
  in kB      -0.39503    -0.38817    -0.58172    -0.01059     1.83887    -0.20496
  largest force 13.4 meV/Å
point 9
DAV:  14    -0.976918159762E+03   -0.80235E-06   -0.52570E-07  2925   0.742E-03
   1 F= -.97691816E+03 E0= -.97691816E+03  d E =-.658518E-35
  in kB      -0.38739    -0.38804    -0.58442     0.00313     1.85771    -0.20841
  largest force 13.8 meV/Å
point 10
DAV:  14    -0.976918197460E+03   -0.10895E-06   -0.66595E-07  2880   0.775E-03
   1 F= -.97691820E+03 E0= -.97691820E+03  d E =-.310617E-34
  in kB      -0.39329    -0.36951    -0.58374    -0.00252     1.83941    -0.20870
  largest force 11.5 meV/Å
point 11
DAV:  14    -0.976918148938E+03   -0.22504E-05   -0.30213E-06  3735   0.776E-03
   1 F= -.97691815E+03 E0= -.97691815E+03  d E =-.978019E-34
  in kB      -0.39901    -0.37620    -0.58227    -0.00781     1.82261    -0.19261
  largest force 13.5 meV/Å
point 12
DAV:  14    -0.976918231835E+03    0.12927E-05   -0.54504E-07  2880   0.778E-03
   1 F= -.97691823E+03 E0= -.97691823E+03  d E =-.279937E-33
  in kB      -0.38220    -0.38199    -0.59324     0.00282     1.84723    -0.20098
  largest force 9.0 meV/Å
point 13
DAV:  14    -0.976918231902E+03    0.11220E-06   -0.48955E-07  2880   0.805E-03
   1 F= -.97691823E+03 E0= -.97691823E+03  d E =-.484470E-33
  in kB      -0.39114    -0.38029    -0.57515     0.00104     1.84219    -0.19861
  largest force 5.3 meV/Å
point 14
DAV:  14    -0.976918232152E+03   -0.59154E-08   -0.10034E-07  2880   0.366E-03
   1 F= -.97691823E+03 E0= -.97691823E+03  d E =-.452042E-11
  in kB      -0.39051    -0.38000    -0.57469     0.00093     1.84236    -0.19864
  largest force 4.8 meV/Å
```

The last point's cell, positions and forces are:

```
  volume of cell :     2005.97
      direct lattice vectors                 reciprocal lattice vectors
    12.183251500 -0.016648400 -0.001627500     0.082018027 -0.045238722 -0.000368852
     5.943129300 10.775587300 -0.081485900     0.000126818  0.092737620  0.000687401
     0.006237100 -0.113189000 15.269233600     0.000009419  0.000490082  0.065494801

 POSITION                                       TOTAL-FORCE (eV/Angst)
 -----------------------------------------------------------------------------------
      0.51338      0.39957      5.00112         0.000113      0.001667      0.002988
      9.98885      1.43911      6.44066         0.003966     -0.000119     -0.000731
      6.55991      2.74388      6.44339         0.001615     -0.002786     -0.003487
      0.51872      0.44975      7.91921         0.000110     -0.002804      0.002870
     12.24073      2.08303      6.42883         0.000459     -0.000008      0.004239
      7.09096      9.45048      6.40809        -0.000532      0.000119      0.000687
     16.48712     10.50797      8.30953        -0.001841     -0.001087      0.001030
     16.47262     10.46098      4.49485         0.000794      0.002209      0.000555
      3.27333      5.52176      8.30316        -0.000405      0.000816     -0.000561
      3.26233      5.53908      4.56380        -0.000585      0.001434     -0.001404
     11.86156     10.68938      8.34423        -0.000906      0.000402     -0.000805
     11.85097     10.71737      4.47429        -0.000115     -0.001446     -0.001491
      9.36474      5.00337     12.14771         0.000050     -0.000348      0.000367
      9.44556      4.99282      8.32774        -0.000823      0.001766     -0.000061
      3.27476      5.63288      0.72172         0.000392     -0.000681     -0.001228
      3.28029      5.55288     12.15363         0.000337      0.000014     -0.001001
     11.83895     10.74778      0.69418         0.000752     -0.000746      0.000156
     11.84496     10.66641     12.12424        -0.000120      0.000634      0.000028
      9.44708      5.00413      4.53299        -0.000397     -0.000106      0.000235
      9.36090      5.08202      0.71344         0.000051     -0.001478      0.000071
     13.36527     10.43179      2.57311         0.000036      0.000116      0.000005
      2.54006      4.20253      6.43055         0.000013      0.000116      0.000069
      8.46915      6.22807     14.07661        -0.000419     -0.000155      0.000127
      8.50122      6.25261     10.21326        -0.000187      0.000099      0.000238
      2.81657      4.14767      2.63759         0.000035      0.000083      0.000124
     13.38372     10.47100      6.40852         0.000031      0.000286     -0.000071
     14.25729      7.57531      4.55775        -0.000209     -0.000127      0.000056
     14.26417      7.55717      8.30355        -0.000331      0.000253     -0.000079
      5.50018      6.15191      8.25820        -0.000210      0.000712      0.000035
      5.55918      5.94655     12.13636         0.000088     -0.000118      0.000024
      8.51455      2.90034      4.56778         0.000160      0.000018     -0.000105
      8.50675      2.89239      8.28635         0.000088      0.000124     -0.000289
     11.76345      5.14524      4.39844        -0.000434     -0.000305      0.000282
     11.76473      5.12377      8.43226        -0.000260      0.000160      0.000017
     10.49818      8.79742      8.33685        -0.000446      0.000435      0.000258
     10.46025      8.78191     12.16825         0.000329     -0.000046      0.000195
      4.72724      1.90058      4.65573        -0.000037     -0.000265     -0.000354
      4.73374      1.86485      8.24689         0.000096     -0.000133     -0.000136
     13.37292     10.36403     10.25099        -0.000104      0.000137     -0.000101
      2.79372      4.09234     14.06301        -0.001268      0.000868     -0.000338
      8.88549      6.42127      6.43344         0.000029      0.000054     -0.000033
      8.49853      6.29444      2.66945         0.000117      0.000064     -0.000043
      2.83159      4.09944     10.21677        -0.000722      0.000829     -0.000432
     13.34101     10.36559     14.04593         0.000058      0.000146     -0.000298
     14.31729      7.57385     12.13776         0.000378      0.000195     -0.000140
     14.31323      7.65546      0.72400         0.000417      0.000091      0.000486
      5.55445      6.01986      0.77965        -0.000058     -0.000306     -0.000293
      5.49385      6.15988      4.63207         0.000229      0.000204     -0.000098
      8.37466      2.91462     12.09357         0.000267     -0.000082     -0.000149
      8.37567      2.99083      0.75276         0.000043     -0.000040      0.000060
     11.69063      5.17349     12.15468        -0.000174     -0.000137     -0.000101
     11.68626      5.25409      0.67102        -0.000130     -0.000270      0.000095
     10.45621      8.86150      0.69138         0.000444     -0.000340     -0.000140
     10.49495      8.82060      4.51989        -0.000217     -0.000053     -0.000109
      4.72406      1.87584     12.08858        -0.000225     -0.000091     -0.000214
      4.71639      1.95867      0.79273         0.000058     -0.000224     -0.000190
     12.08733      7.36437     10.26455         0.000607     -0.000311     -0.000157
     11.98008      7.19166      6.42418        -0.000327     -0.000009      0.000041
     12.08425      7.41186      2.58278        -0.000109     -0.000103      0.000123
     12.12072      7.33132     14.05794         0.001321     -0.000484      0.000034
      6.20327      3.77620     10.05752        -0.000341      0.000541     -0.000481
     16.61407      8.47821      6.43118        -0.001417      0.001080     -0.000665
      6.20368      3.80352      2.82303        -0.000010     -0.000150      0.000338
      6.17839      3.68508     14.07470        -0.000122     -0.000316     -0.000048
 -----------------------------------------------------------------------------------
    total drift:                                0.007805     -0.008491     -0.002136
```

Strain 5 is ε₅ = 1.5%.

```
point 1
DAV:  21    -0.976895371608E+03   -0.71060E-06   -0.22893E-06  4350   0.949E-03
   1 F= -.97689537E+03 E0= -.97689537E+03  d E =-.801977E-19
  in kB      -0.32460    -0.34835    -0.49465    -0.01746     0.34120    -4.24311
  largest force 151.5 meV/Å
point 2
DAV:  21    -0.976917014291E+03    0.25339E-05   -0.30133E-05  5625   0.132E-02
   1 F= -.97691701E+03 E0= -.97691701E+03  d E =-.286341E-12
  in kB      -0.36469    -0.44528    -0.55897    -0.03198     0.30907    -1.39927
  largest force 28.4 meV/Å
point 3
DAV:  11    -0.976918238671E+03   -0.58536E-06   -0.11269E-05  5565   0.183E-02
   1 F= -.97691824E+03 E0= -.97691824E+03  d E =-.602322E-44
  in kB      -0.43032    -0.38173    -0.58682     0.03555     0.16064    -1.64601
  largest force 21.9 meV/Å
point 4
DAV:  11    -0.976918950416E+03   -0.24629E-05   -0.35232E-06  4530   0.136E-02
   1 F= -.97691895E+03 E0= -.97691895E+03  d E =-.682149E-42
  in kB      -0.37146    -0.37176    -0.59861    -0.04013     0.17725    -1.83437
  largest force 13.2 meV/Å
point 5
DAV:  14    -0.976919116580E+03    0.16695E-06   -0.21453E-06  3360   0.102E-02
   1 F= -.97691912E+03 E0= -.97691912E+03  d E =-.423070E-39
  in kB      -0.39932    -0.40003    -0.59463     0.01598     0.22017    -1.75011
  largest force 13.0 meV/Å
point 6
DAV:  14    -0.976919154955E+03   -0.29146E-05   -0.10635E-06  2925   0.777E-03
   1 F= -.97691915E+03 E0= -.97691915E+03  d E =-.143592E-37
  in kB      -0.36768    -0.38808    -0.56656     0.01670     0.19994    -1.70168
  largest force 17.0 meV/Å
point 7
DAV:  14    -0.976919178075E+03    0.96858E-06   -0.54665E-07  2880   0.768E-03
   1 F= -.97691918E+03 E0= -.97691918E+03  d E =-.209586E-36
  in kB      -0.37143    -0.39743    -0.59697     0.01363     0.19738    -1.71209
  largest force 13.2 meV/Å
point 8
DAV:  14    -0.976919230185E+03    0.11547E-06   -0.54369E-07  2880   0.814E-03
   1 F= -.97691923E+03 E0= -.97691923E+03  d E =-.176560E-35
  in kB      -0.37242    -0.39481    -0.60004     0.01496     0.19618    -1.73650
  largest force 9.9 meV/Å
point 9
DAV:  14    -0.976919247626E+03   -0.89400E-07   -0.73366E-07  2880   0.839E-03
   1 F= -.97691925E+03 E0= -.97691925E+03  d E =-.849784E-35
  in kB      -0.37467    -0.38184    -0.60195     0.01222     0.19182    -1.73435
  largest force 9.4 meV/Å
point 10
DAV:  14    -0.976919228102E+03   -0.16143E-05   -0.60572E-07  2880   0.762E-03
   1 F= -.97691923E+03 E0= -.97691923E+03  d E =-.284452E-34
  in kB      -0.37749    -0.38994    -0.58881     0.01828     0.19827    -1.72422
  largest force 12.2 meV/Å
point 11
DAV:  14    -0.976919221868E+03    0.10249E-05   -0.53230E-07  2880   0.750E-03
   1 F= -.97691922E+03 E0= -.97691922E+03  d E =-.117830E-33
  in kB      -0.37209    -0.39103    -0.59029     0.01587     0.20177    -1.71737
  largest force 9.0 meV/Å
point 12
DAV:  14    -0.976919245512E+03   -0.28560E-06   -0.56532E-07  2880   0.884E-03
   1 F= -.97691925E+03 E0= -.97691925E+03  d E =-.267119E-33
  in kB      -0.36664    -0.38848    -0.61129     0.01208     0.19130    -1.72470
  largest force 6.8 meV/Å
point 13
DAV:  14    -0.976919240793E+03   -0.31136E-06   -0.43102E-07  2880   0.746E-03
   1 F= -.97691924E+03 E0= -.97691924E+03  d E =-.452339E-33
  in kB      -0.39595    -0.40874    -0.60073     0.01087     0.19978    -1.72294
  largest force 11.1 meV/Å
point 14
DAV:  14    -0.976919262222E+03   -0.62615E-06   -0.54651E-07  2880   0.811E-03
   1 F= -.97691926E+03 E0= -.97691926E+03  d E =-.480875E-11
  in kB      -0.39390    -0.39962    -0.59867     0.00929     0.21542    -1.71390
  largest force 11.1 meV/Å
point 15
DAV:  14    -0.976919222392E+03   -0.37845E-06   -0.48002E-07  2880   0.714E-03
   1 F= -.97691922E+03 E0= -.97691922E+03  d E =-.649642E-11
  in kB      -0.38191    -0.39353    -0.61826     0.00788     0.19948    -1.70002
  largest force 10.8 meV/Å
point 16
DAV:  14    -0.976919312541E+03   -0.12617E-05   -0.71657E-07  2880   0.791E-03
   1 F= -.97691931E+03 E0= -.97691931E+03  d E =-.638392E-11
  in kB      -0.40279    -0.42601    -0.61378    -0.00916     0.20876    -1.70096
  largest force 8.6 meV/Å
point 17
DAV:  14    -0.976919331825E+03   -0.42644E-07   -0.75944E-07  2880   0.816E-03
   1 F= -.97691933E+03 E0= -.97691933E+03  d E =-.790274E-11
  in kB      -0.41728    -0.41605    -0.62601    -0.00011     0.21868    -1.69340
  largest force 15.9 meV/Å
point 18
DAV:  14    -0.976919346372E+03   -0.26233E-05   -0.58660E-07  2925   0.786E-03
   1 F= -.97691935E+03 E0= -.97691935E+03  d E =-.774436E-11
  in kB      -0.38410    -0.39408    -0.61372     0.00285     0.21626    -1.70443
  largest force 13.1 meV/Å
point 19
DAV:  14    -0.976919242150E+03    0.61118E-07   -0.71368E-07  2880   0.786E-03
   1 F= -.97691924E+03 E0= -.97691924E+03  d E =-.731941E-11
  in kB      -0.36856    -0.39023    -0.61278     0.01193     0.19179    -1.72529
  largest force 6.6 meV/Å
point 20
DAV:  34    -0.976919230447E+03   -0.24623E-05   -0.47831E-06  4245   0.203E-02
   1 F= -.97691923E+03 E0= -.97691923E+03  d E =-.102539E-11
  in kB      -0.32257    -0.33786    -0.56372     0.00876     0.19160    -1.72502
  largest force 6.5 meV/Å
point 21
DAV:  14    -0.976919243382E+03   -0.80909E-08   -0.44201E-07  3150   0.724E-03
   1 F= -.97691924E+03 E0= -.97691924E+03  d E =-.397292E-43
  in kB      -0.36303    -0.38536    -0.60897     0.01262     0.19144    -1.72493
  largest force 6.5 meV/Å
```

The last point's cell, positions and forces are:

```
  volume of cell :     2005.97
      direct lattice vectors                 reciprocal lattice vectors
    12.183238400 -0.016661500  0.089621900     0.082022862 -0.045235955 -0.000644733
     5.943124300 10.775582300  0.043904500     0.000126885  0.092732464 -0.000009083
     0.120756400  0.001330300 15.269290400    -0.000481792 -0.000001129  0.065494738

 POSITION                                       TOTAL-FORCE (eV/Angst)
 -----------------------------------------------------------------------------------
      0.56752      0.45495      4.95537        -0.000516      0.000895     -0.004688
     10.04168      1.48643      6.51062        -0.004502      0.002631      0.003823
      6.60376      2.78110      6.53346        -0.002520      0.002943      0.000229
      0.57229      0.47828      7.88011         0.000414     -0.001499     -0.000460
     12.29750      2.12515      6.49331        -0.000849     -0.000793      0.000153
      7.13929      9.49262      6.47428         0.000309     -0.000151      0.000579
     16.53546     10.54473      8.47072         0.000250      0.000878     -0.000334
     16.52405     10.52120      4.65542         0.000200      0.000012     -0.000742
      3.33699      5.58415      8.38309         0.001448      0.001146      0.000897
      3.29363      5.57428      4.64390         0.000398      0.000711     -0.000007
     11.91818     10.74927      8.50569        -0.000495     -0.001401      0.000061
     11.89104     10.75485      4.63611        -0.000505     -0.001067     -0.000608
      9.45682      5.09240     12.26283         0.000456     -0.001543      0.000526
      9.51032      5.04274      8.44635         0.000068     -0.001022      0.000120
      3.28082      5.63998      0.80065        -0.000110     -0.000413      0.000180
      3.37149      5.64608     12.23260        -0.000306     -0.000562      0.001141
     11.84884     10.75659      0.85549        -0.001065     -0.000705     -0.000358
     11.93381     10.75763     12.28487        -0.000621     -0.000530     -0.000645
      9.47644      5.05077      4.65185         0.000897     -0.000431     -0.000465
      9.36501      5.09426      0.82843         0.001488     -0.002059      0.000989
     13.39156     10.45432      2.72267         0.000069      0.000052     -0.000286
      2.58908      4.25021      6.52333         0.000187     -0.000014      0.000077
      8.57367      6.33550     14.18444         0.000514      0.000160     -0.000105
      8.58535      6.32756     10.32392         0.000231      0.000061      0.000223
      2.83442      4.16911      2.72906         0.001316     -0.001016      0.000137
     13.43282     10.52445      6.56236         0.000321     -0.000376      0.000248
     14.29986      7.61534      4.69615        -0.000010      0.000124     -0.000421
     14.31526      7.61395      8.44053        -0.000085      0.000069     -0.000089
      5.56127      6.22142      8.33715         0.000750     -0.000194     -0.000032
      5.65066      6.03822     12.21326        -0.000169      0.000150     -0.000273
      8.54682      2.94554      4.67177        -0.000528      0.000535      0.000242
      8.56940      2.94372      8.38898        -0.000319      0.000338     -0.000073
     11.79587      5.18770      4.53827         0.000226      0.000331     -0.000044
     11.82652      5.17428      8.57395         0.000425      0.000070     -0.000396
     10.55535      8.85623      8.48345        -0.000056     -0.000260      0.000118
     10.54953      8.87243     12.32149         0.000246     -0.000149      0.000108
      4.75960      1.93029      4.75054         0.000293      0.000334      0.000900
      4.79388      1.93073      8.34512        -0.000165      0.000336      0.000299
     13.44413     10.44063     10.39922         0.000331      0.000136      0.000031
      2.89858      4.20008     14.15579         0.000676     -0.000525      0.000243
      8.93354      6.46971      6.55974         0.000412      0.000084      0.000104
      8.51065      6.31911      2.78093         0.000522      0.000146     -0.000107
      2.90810      4.17737     10.30915         0.000417      0.000189     -0.000188
     13.44732     10.47310     14.19362         0.000212      0.000082     -0.000036
     14.40526      7.66464     12.26349         0.000088      0.000099     -0.000213
     14.32426      7.66491      0.85115        -0.000129     -0.000103     -0.000329
      5.56010      6.02765      0.85757        -0.000221      0.000351     -0.000121
      5.52671      6.19048      4.71011         0.000054     -0.000095     -0.000324
      8.46577      3.00495     12.19325        -0.000208     -0.000147     -0.000005
      8.38218      3.00136      0.85291        -0.000327     -0.000018     -0.000051
     11.78259      5.26136     12.30226         0.000208      0.000289     -0.000204
     11.69078      5.26555      0.81724         0.000392      0.000411     -0.000118
     10.46650      8.87005      0.84449        -0.000055     -0.000123      0.000167
     10.53663      8.85754      4.66793         0.000311     -0.000016      0.000491
      4.81494      1.97057     12.19092         0.000195      0.000395      0.000509
      4.72359      1.96453      0.89475         0.000279      0.000511      0.000316
     12.15463      7.43311     10.40782         0.000125      0.000039      0.000187
     12.02740      7.23665      6.56651         0.000151      0.000418     -0.000278
     12.11413      7.44025      2.72595        -0.001086      0.000511     -0.000069
     12.22831      7.43893     14.20097        -0.000725      0.000289      0.000032
      6.27667      3.85052     10.14815         0.000258      0.000022     -0.000353
     16.66072      8.52670      6.57562         0.000419      0.000861     -0.000744
      6.22659      3.82742      2.91495         0.000043     -0.000351      0.000231
      6.28455      3.79251     14.16774        -0.000025     -0.001051     -0.000197
 -----------------------------------------------------------------------------------
    total drift:                               -0.009709     -0.014919     -0.001233
```

Strain 5 reversed is ε₅ = −1.5%.

```
point 1
DAV:  17    -0.976895501731E+03   -0.25885E-05   -0.32130E-06  4440   0.117E-02
   1 F= -.97689550E+03 E0= -.97689550E+03  d E =-.143069E-22
  in kB      -0.33020    -0.35120    -0.49933    -0.01829    -0.35005     4.23798
  largest force 151.4 meV/Å
point 2
DAV:  12    -0.976917350795E+03   -0.10549E-05   -0.12277E-05  5865   0.164E-02
   1 F= -.97691735E+03 E0= -.97691735E+03  d E =-.136184E-15
  in kB      -0.38313    -0.46259    -0.59082    -0.01243    -0.32530     1.38594
  largest force 30.9 meV/Å
point 3
DAV:  12    -0.976918100905E+03    0.78728E-06   -0.25142E-05  6240   0.174E-02
   1 F= -.97691810E+03 E0= -.97691810E+03  d E =-.324325E-12
  in kB      -0.33353    -0.37011    -0.56406    -0.00301    -0.22355     1.25169
  largest force 18.7 meV/Å
point 4
DAV:  11    -0.976919052567E+03   -0.21225E-05   -0.15806E-05  5520   0.171E-02
   1 F= -.97691905E+03 E0= -.97691905E+03  d E =-.390784E-43
  in kB      -0.41068    -0.36573    -0.62000     0.00107    -0.18957     1.61014
  largest force 21.8 meV/Å
point 5
DAV:  14    -0.976919252298E+03   -0.19804E-05   -0.69766E-06  4695   0.114E-02
   1 F= -.97691925E+03 E0= -.97691925E+03  d E =-.590928E-40
  in kB      -0.38429    -0.40297    -0.58361    -0.04353    -0.21536     1.78678
  largest force 14.4 meV/Å
point 6
DAV:  14    -0.976919438088E+03    0.13468E-05   -0.24991E-06  3540   0.904E-03
   1 F= -.97691944E+03 E0= -.97691944E+03  d E =-.502355E-37
  in kB      -0.40981    -0.41268    -0.56571    -0.00283    -0.20332     1.65978
  largest force 12.5 meV/Å
point 7
DAV:  14    -0.976919471508E+03    0.18346E-06   -0.88654E-07  2925   0.923E-03
   1 F= -.97691947E+03 E0= -.97691947E+03  d E =-.108448E-35
  in kB      -0.39988    -0.40408    -0.58608    -0.03421    -0.20145     1.60086
  largest force 11.2 meV/Å
point 8
DAV:  14    -0.976919510023E+03   -0.62568E-06   -0.91447E-07  2880   0.996E-03
   1 F= -.97691951E+03 E0= -.97691951E+03  d E =-.109010E-34
  in kB      -0.39892    -0.40242    -0.58675    -0.02408    -0.20460     1.63632
  largest force 11.2 meV/Å
point 9
DAV:  14    -0.976919516475E+03   -0.49658E-07   -0.55928E-07  2880   0.830E-03
   1 F= -.97691952E+03 E0= -.97691952E+03  d E =-.681203E-34
  in kB      -0.40569    -0.41266    -0.57366    -0.02074    -0.20892     1.65629
  largest force 6.5 meV/Å
point 10
DAV:  14    -0.976919517347E+03   -0.12614E-05   -0.80531E-07  2880   0.886E-03
   1 F= -.97691952E+03 E0= -.97691952E+03  d E =-.212190E-33
  in kB      -0.38942    -0.40058    -0.58649    -0.02898    -0.19726     1.64040
  largest force 8.1 meV/Å
point 11
DAV:  14    -0.976919533809E+03   -0.22718E-06   -0.43653E-07  2880   0.676E-03
   1 F= -.97691953E+03 E0= -.97691953E+03  d E =-.447788E-33
  in kB      -0.39256    -0.40222    -0.57480    -0.02518    -0.20765     1.64010
  largest force 5.9 meV/Å
point 12
DAV:  14    -0.976919531834E+03   -0.45839E-09   -0.74529E-08  2880   0.295E-03
   1 F= -.97691953E+03 E0= -.97691953E+03  d E =-.428255E-11
  in kB      -0.39276    -0.40230    -0.57487    -0.02533    -0.20764     1.64019
  largest force 5.5 meV/Å
```

The last point's cell, positions and forces are:

```
  volume of cell :     2005.97
      direct lattice vectors                 reciprocal lattice vectors
    12.183264600 -0.016661500 -0.093126900     0.082022419 -0.045235955  0.000585607
     5.943134300 10.775582300 -0.045242500     0.000126764  0.092732464 -0.000007180
    -0.108282200  0.001330300 15.269196800     0.000500631 -0.000001129  0.065494880

 POSITION                                       TOTAL-FORCE (eV/Angst)
 -----------------------------------------------------------------------------------
      0.47384      0.48948      5.07808        -0.001968      0.002942     -0.000790
      9.94130      1.48636      6.44552        -0.000697      0.005135      0.001747
      6.50524      2.78563      6.42152         0.002662     -0.001097      0.002271
      0.46695      0.46613      7.99462        -0.000472     -0.003080      0.000705
     12.19290      2.13514      6.45861        -0.000366      0.001794     -0.002373
      7.04357      9.50093      6.47967        -0.000643      0.001481     -0.000929
     16.42695     10.52250      8.29347         0.000464      0.001071     -0.000348
     16.44013     10.54735      4.47939        -0.002026      0.000912     -0.000191
      3.19903      5.57458      8.30739         0.000105     -0.000721     -0.000861
      3.24013      5.58509      4.56799        -0.000648      0.001199     -0.000433
     11.79530     10.75401      8.31311        -0.002883     -0.000047      0.001706
     11.81980     10.74826      4.44260        -0.001776      0.000835      0.000365
      9.27373      5.09187     12.12061        -0.001575      0.000634      0.000127
      9.38141      5.05204      8.29776        -0.000842     -0.001577     -0.000582
      3.26974      5.64327      0.71823         0.000323      0.000422     -0.000258
      3.18789      5.63895     12.15104         0.000020     -0.000261     -0.000593
     11.83148     10.75481      0.66377        -0.000264      0.000239      0.000078
     11.75470     10.75557     12.09360         0.000343      0.000442      0.001224
      9.41207      5.04220      4.50350         0.000444     -0.000089     -0.000689
      9.35586      5.08849      0.68669        -0.000313      0.000892     -0.000242
     13.34407     10.43848      2.54797         0.000383     -0.000202     -0.000365
      2.49427      4.25050      6.42798         0.000144     -0.000129      0.000162
      8.36418      6.33300     14.03435         0.000051     -0.000319      0.000140
      8.41782      6.31911     10.17015        -0.000486     -0.000347      0.000268
      2.80915      4.17636      2.64368        -0.000017     -0.000038      0.000256
     13.33511     10.52122      6.38564         0.000066     -0.000132     -0.000424
     14.21862      7.61466      4.50698         0.000337      0.000015     -0.000273
     14.20523      7.61537      8.25192         0.000007     -0.000292     -0.000354
      5.43230      6.19037      8.24006         0.000016      0.000135      0.000570
      5.46705      6.02799     12.09444         0.000468     -0.000485     -0.000032
      8.47006      2.94378      4.56304         0.000326     -0.000095      0.000035
      8.45029      2.94717      8.27923         0.001437     -0.000964      0.000152
     11.72846      5.17523      4.37567         0.000427     -0.000577      0.000114
     11.70091      5.18938      8.40982         0.000062      0.000194     -0.000327
     10.44009      8.85750      8.28147        -0.000543      0.000373      0.000763
     10.37190      8.86952     12.10517         0.000418     -0.000441      0.000717
      4.69641      1.93009      4.60812         0.000233      0.000513     -0.000022
      4.66447      1.93008      8.20249         0.000629      0.000063     -0.000754
     13.29652     10.45275     10.22581         0.000155     -0.000111     -0.000790
      2.68769      4.19731     14.06552        -0.000187     -0.000085      0.000267
      8.83682      6.47053      6.38998         0.000065     -0.000261      0.000555
      8.48544      6.32500      2.62518         0.000473     -0.000127      0.000208
      2.74250      4.16804     10.22211        -0.000652      0.000592      0.000289
     13.23454     10.47068     14.02298         0.000654      0.000198     -0.000544
     14.23045      7.66345     12.09619         0.000375     -0.000028      0.000009
     14.30306      7.66170      0.68223         0.000466     -0.000096     -0.000145
      5.54888      6.03603      0.73723         0.000294     -0.000526      0.000116
      5.46444      6.22225      4.61310         0.000133     -0.000661     -0.000184
      8.28891      2.99998     12.09683         0.000536     -0.000322     -0.000291
      8.36384      3.00155      0.75707         0.000199     -0.000241     -0.000273
     11.59927      5.26437     12.13082        -0.000014     -0.000171     -0.000195
     11.68151      5.25865      0.64729         0.000234     -0.000353     -0.000229
     10.44698      8.86982      0.62854         0.000381     -0.000354      0.000478
     10.45644      8.85573      4.46519         0.000295     -0.000360     -0.000018
      4.63057      1.96428     12.05784         0.000264     -0.000240     -0.000298
      4.71329      1.96812      0.76201         0.000194     -0.000261     -0.000166
     12.01881      7.44053     10.22261         0.000670     -0.000257     -0.000109
     11.93117      7.23905      6.38196         0.000067     -0.000037     -0.000117
     12.05535      7.43206      2.54076         0.000107     -0.000442      0.000308
     12.01462      7.43674     14.01667         0.000429     -0.000560      0.000201
      6.13166      3.82842     10.03702         0.000238     -0.001169      0.000421
     16.56653      8.52838      6.37248         0.000600     -0.000624     -0.000696
      6.17724      3.84943      2.80321         0.000152     -0.000239      0.000393
      6.07282      3.79081     14.05290         0.000027     -0.001657      0.000250
 -----------------------------------------------------------------------------------
    total drift:                               -0.005958      0.008132      0.010122
```

Strain 6 is ε₆ = 1.5%.

```
point 1
DAV:  23    -0.976888374657E+03    0.44735E-06   -0.11961E-05  5400   0.236E-02
   1 F= -.97688837E+03 E0= -.97688837E+03  d E =-.990876E-19
  in kB      -1.07537    -0.28777    -0.25398    -5.02336    -0.00474    -0.00186
  largest force 208.5 meV/Å
point 2
DAV:  12    -0.976918206312E+03   -0.24841E-05   -0.78181E-06  5130   0.180E-02
   1 F= -.97691821E+03 E0= -.97691821E+03  d E =-.533427E-15
  in kB      -0.23403     0.01693    -0.20213    -1.36493    -0.01503    -0.00097
  largest force 37.6 meV/Å
point 3
DAV:  12    -0.976914747542E+03   -0.25095E-05   -0.35624E-06  4305   0.165E-02
   1 F= -.97691475E+03 E0= -.97691475E+03  d E =-.603230E-13
  in kB      -0.07278    -0.16740    -0.34177    -1.26819    -0.00707     0.00583
  largest force 75.5 meV/Å
point 4
DAV:  11    -0.976920378141E+03    0.82304E-06   -0.58655E-06  4470   0.172E-02
   1 F= -.97692038E+03 E0= -.97692038E+03  d E =-.101121E-11
  in kB      -0.18695    -0.10452    -0.24579    -1.62675    -0.01393     0.00523
  largest force 19.8 meV/Å
point 5
DAV:  14    -0.976920452951E+03    0.24937E-05   -0.83405E-07  3195   0.736E-03
   1 F= -.97692045E+03 E0= -.97692045E+03  d E =-.217614E-43
  in kB      -0.22944    -0.10619    -0.19784    -1.66193    -0.00424     0.01323
  largest force 17.8 meV/Å
point 6
DAV:  14    -0.976920391179E+03   -0.37173E-07   -0.47342E-07  2970   0.664E-03
   1 F= -.97692039E+03 E0= -.97692039E+03  d E =-.125026E-40
  in kB      -0.26447    -0.12391    -0.21648    -1.63601    -0.00423     0.00882
  largest force 14.5 meV/Å
point 7
DAV:  14    -0.976920400524E+03    0.13605E-06   -0.78402E-07  2970   0.850E-03
   1 F= -.97692040E+03 E0= -.97692040E+03  d E =-.234363E-38
  in kB      -0.19961    -0.09768    -0.24669    -1.61012    -0.01678    -0.00746
  largest force 11.6 meV/Å
point 8
DAV:  18    -0.976920402503E+03   -0.60569E-06   -0.99796E-07  4050   0.110E-02
   1 F= -.97692040E+03 E0= -.97692040E+03  d E =-.387263E-20
  in kB      -0.20230    -0.10059    -0.25089    -1.61025    -0.01663    -0.00736
  largest force 11.0 meV/Å
point 9
DAV:  14    -0.976920206418E+03    0.14884E-05   -0.68113E-07  3600   0.794E-03
   1 F= -.97692021E+03 E0= -.97692021E+03  d E =-.851256E-14
  in kB      -0.26444    -0.15433    -0.25255    -1.64369    -0.00765    -0.00633
  largest force 23.8 meV/Å
point 10
DAV:  14    -0.976920534649E+03    0.56985E-07   -0.75993E-07  3285   0.834E-03
   1 F= -.97692053E+03 E0= -.97692053E+03  d E =-.884459E-11
  in kB      -0.21830    -0.10989    -0.24270    -1.63177    -0.01696    -0.00131
  largest force 6.6 meV/Å
point 11
DAV:  14    -0.976920623389E+03    0.99828E-06   -0.79879E-07  2880   0.868E-03
   1 F= -.97692062E+03 E0= -.97692062E+03  d E =-.104011E-40
  in kB      -0.24344    -0.13153    -0.24706    -1.64638    -0.01333    -0.00849
  largest force 14.0 meV/Å
point 12
DAV:  14    -0.976920596027E+03   -0.13203E-05   -0.35250E-07  2880   0.640E-03
   1 F= -.97692060E+03 E0= -.97692060E+03  d E =-.130666E-38
  in kB      -0.25176    -0.14573    -0.24407    -1.63036    -0.00608    -0.02029
  largest force 12.1 meV/Å
point 13
DAV:  14    -0.976920569092E+03    0.17573E-05   -0.78746E-07  2925   0.845E-03
   1 F= -.97692057E+03 E0= -.97692057E+03  d E =-.298174E-37
  in kB      -0.20974    -0.10454    -0.26217    -1.61806    -0.01354    -0.01988
  largest force 10.6 meV/Å
point 14
DAV:  14    -0.976920595104E+03   -0.43430E-07   -0.71338E-07  2880   0.838E-03
   1 F= -.97692060E+03 E0= -.97692060E+03  d E =-.542466E-36
  in kB      -0.21587    -0.11428    -0.27536    -1.61283    -0.01448    -0.02097
  largest force 9.3 meV/Å
point 15
DAV:  14    -0.976920658090E+03   -0.52630E-06   -0.58968E-07  2880   0.817E-03
   1 F= -.97692066E+03 E0= -.97692066E+03  d E =-.193478E-35
  in kB      -0.24027    -0.14594    -0.25539    -1.64015    -0.01321    -0.02220
  largest force 14.2 meV/Å
point 16
DAV:  14    -0.976920647152E+03   -0.33481E-06   -0.46550E-07  2880   0.795E-03
   1 F= -.97692065E+03 E0= -.97692065E+03  d E =-.418739E-35
  in kB      -0.23072    -0.11655    -0.25461    -1.61982    -0.00940    -0.01839
  largest force 8.6 meV/Å
point 17
DAV:  14    -0.976920595394E+03   -0.41777E-06   -0.47348E-07  2880   0.750E-03
   1 F= -.97692060E+03 E0= -.97692060E+03  d E =-.102224E-34
  in kB      -0.23014    -0.12178    -0.24741    -1.62307    -0.01381    -0.01488
  largest force 14.7 meV/Å
point 18
DAV:  14    -0.976920619846E+03   -0.27468E-06   -0.42509E-07  2880   0.652E-03
   1 F= -.97692062E+03 E0= -.97692062E+03  d E =-.294392E-34
  in kB      -0.23879    -0.14392    -0.26723    -1.62538    -0.00824    -0.02391
  largest force 10.3 meV/Å
point 19
DAV:  14    -0.976920628123E+03   -0.36023E-07   -0.48773E-07  2925   0.782E-03
   1 F= -.97692063E+03 E0= -.97692063E+03  d E =-.330817E-34
  in kB      -0.23569    -0.14039    -0.24374    -1.62221    -0.01530    -0.02379
  largest force 12.7 meV/Å
point 20
DAV:  14    -0.976920625732E+03    0.60609E-08   -0.47110E-07  2880   0.814E-03
   1 F= -.97692063E+03 E0= -.97692063E+03  d E =-.724640E-34
  in kB      -0.22990    -0.12006    -0.24995    -1.62775    -0.01067    -0.02339
  largest force 8.9 meV/Å
point 21
DAV:  14    -0.976920533306E+03    0.73506E-06   -0.10566E-06  2970   0.737E-03
   1 F= -.97692053E+03 E0= -.97692053E+03  d E =-.171266E-33
  in kB      -0.22071    -0.11193    -0.24439    -1.63196    -0.01719    -0.00153
  largest force 8.9 meV/Å
point 22
DAV:  14    -0.976920535133E+03    0.57655E-07   -0.90450E-08  2880   0.324E-03
   1 F= -.97692054E+03 E0= -.97692054E+03  d E =-.337664E-33
  in kB      -0.21978    -0.11113    -0.24376    -1.63210    -0.01735    -0.00147
  largest force 7.7 meV/Å
```

The last point's cell, positions and forces are:

```
  volume of cell :     2005.97
      direct lattice vectors                 reciprocal lattice vectors
    12.183126500  0.074712900 -0.001752500     0.082361930 -0.045853670 -0.000029561
     6.023946200 10.820155800 -0.000669000    -0.000568708  0.092736730 -0.000008131
     0.006247100  0.001377100 15.269243600     0.000009428 -0.000001200  0.065491125

 POSITION                                       TOTAL-FORCE (eV/Angst)
 -----------------------------------------------------------------------------------
      0.51556      0.43518      5.00676        -0.002250      0.004755      0.004630
     10.02324      1.58657      6.46280         0.004322      0.001386     -0.001251
      6.59450      2.80430      6.47654        -0.000245      0.001291      0.002172
      0.51508      0.43931      7.93045         0.000128     -0.002843      0.007186
     12.28468      2.19758      6.46464         0.000545     -0.000575      0.000293
      7.13212      9.50164      6.47055         0.000275     -0.000431      0.000333
     16.55167     10.66125      8.38158        -0.000646     -0.000429      0.000486
     16.54895     10.65683      4.55877         0.000739      0.000093     -0.000404
      3.30968      5.60474      8.34602        -0.001268     -0.000639     -0.000828
      3.30711      5.60349      4.60820        -0.000844     -0.000062     -0.001240
     11.94715     10.84139      8.40559         0.000111      0.000053     -0.000891
     11.94497     10.84095      4.54623        -0.000156      0.000506      0.000066
      9.40541      5.16796     12.19319         0.000217      0.001129     -0.000768
      9.48676      5.12018      8.37744        -0.000105      0.000426     -0.000911
      3.31525      5.66199      0.76041         0.000088      0.000290     -0.000125
      3.32041      5.66285     12.19333         0.000423      0.001353      0.000010
     11.91733     10.84751      0.76260         0.000342      0.000289     -0.000728
     11.92249     10.84857     12.18910         0.000256      0.000438     -0.000318
      9.48434      5.12168      4.57405         0.000232     -0.000516     -0.000222
      9.39993      5.16741      0.75870         0.000924      0.000636     -0.000832
     13.44554     10.53830      2.63474         0.000304     -0.000507     -0.000088
      2.56128      4.28351      6.47803         0.000038     -0.000011     -0.000096
      8.50456      6.40665     14.11057        -0.000074     -0.000135     -0.000088
      8.53955      6.39749     10.24830        -0.000176     -0.000046     -0.000102
      2.86089      4.19853      2.68901         0.000794     -0.000705     -0.000202
     13.48580     10.65989      6.47486        -0.000063     -0.000025     -0.000187
     14.29262      7.72318      4.60383         0.000104      0.000119     -0.000272
     14.29431      7.72398      8.34679         0.000304      0.000045     -0.000588
      5.53464      6.23994      8.28491         0.000175     -0.000322     -0.000095
      5.59675      6.06904     12.15453         0.000123     -0.000153     -0.000174
      8.55282      3.01705      4.61745        -0.000442     -0.000008      0.000036
      8.55603      3.01571      8.33231        -0.000218      0.000057     -0.000292
     11.80260      5.24924      4.44194        -0.000131     -0.000778     -0.000187
     11.80503      5.24862      8.50926        -0.000293     -0.000863     -0.000235
     10.57404      8.95288      8.36741         0.000714     -0.000670      0.000103
     10.51693      8.97687     12.21058         0.000327     -0.000262     -0.000695
      4.74985      1.98244      4.67878        -0.000345     -0.000041     -0.000127
      4.75270      1.98335      8.27567        -0.000259     -0.000374      0.000158
     13.44902     10.53728     10.31574        -0.000191      0.000412     -0.000272
      2.83637      4.22083     14.11190         0.000042     -0.000072     -0.000190
      8.93757      6.54261      6.47666         0.000104      0.000073     -0.000282
      8.53441      6.39701      2.70385        -0.000035      0.000037     -0.000178
      2.86712      4.19854     10.26529        -0.002171      0.001461     -0.000197
     13.41408     10.56115     14.11004        -0.000109     -0.000010     -0.000121
     14.35214      7.76919     12.18225         0.000050      0.000240      0.000234
     14.34792      7.76880      0.76700        -0.000077     -0.000001      0.000022
      5.59165      6.06758      0.79838         0.000017     -0.000045     -0.000243
      5.53232      6.23796      4.66717        -0.000151     -0.000277      0.000333
      8.43256      3.06906     12.14363        -0.000000     -0.000000     -0.000096
      8.42742      3.06828      0.80781        -0.000007     -0.000074     -0.000041
     11.73088      5.35313     12.22138        -0.000251     -0.000420      0.000011
     11.72548      5.35206      0.73032        -0.000006     -0.000253     -0.000170
     10.51249      8.97530      0.74273        -0.000094      0.000082     -0.000152
     10.57298      8.95176      4.58462        -0.000015      0.000010     -0.000042
      4.74808      2.02806     12.12605        -0.000308     -0.000117     -0.000037
      4.74215      2.02659      0.82695        -0.000168     -0.000018     -0.000108
     12.13005      7.52312     10.31671         0.001792     -0.001311     -0.000541
     12.03050      7.28035      6.47593         0.000119     -0.000347     -0.000526
     12.12836      7.52231      2.63459        -0.000934      0.000244      0.000045
     12.16040      7.53010     14.11035        -0.000083     -0.000254     -0.000170
      6.24590      3.88199     10.09180        -0.000375     -0.000675     -0.000321
     16.63935      8.65624      6.47334        -0.000906     -0.001836     -0.000353
      6.24087      3.88015      2.86016        -0.000162      0.000533     -0.000253
      6.22643      3.83307     14.11080        -0.000052      0.000148      0.000119
 -----------------------------------------------------------------------------------
    total drift:                               -0.008592      0.008576     -0.005061
```

Strain 6 reversed is ε₆ = −1.5%.

```
point 1
DAV:  18    -0.976887421705E+03   -0.16647E-05   -0.12652E-06  4230   0.936E-03
   1 F= -.97688742E+03 E0= -.97688742E+03  d E =-.234372E-15
  in kB       0.26316    -0.30067    -0.90353     5.07923    -0.00291    -0.00316
  largest force 211.8 meV/Å
point 2
DAV:  12    -0.976915930818E+03   -0.29211E-05   -0.22155E-05  6510   0.193E-02
   1 F= -.97691593E+03 E0= -.97691593E+03  d E =-.599360E-12
  in kB      -0.58273    -0.62195    -0.84472     1.33526     0.00073    -0.00711
  largest force 52.5 meV/Å
point 3
DAV:  12    -0.976912391218E+03   -0.28396E-05   -0.21835E-05  6435   0.169E-02
   1 F= -.97691239E+03 E0= -.97691239E+03  d E =-.252430E-43
  in kB      -0.67709    -0.49207    -0.82303     1.41214    -0.02683    -0.00113
  largest force 109.5 meV/Å
point 4
DAV:  11    -0.976918913285E+03   -0.32956E-06   -0.10730E-05  5745   0.165E-02
   1 F= -.97691891E+03 E0= -.97691891E+03  d E =-.329518E-42
  in kB      -0.58840    -0.57738    -0.92406     1.77844    -0.01510     0.00280
  largest force 11.7 meV/Å
point 5
DAV:  14    -0.976918903343E+03    0.57094E-06   -0.39812E-06  4005   0.105E-02
   1 F= -.97691890E+03 E0= -.97691890E+03  d E =-.355914E-42
  in kB      -0.53562    -0.57319    -0.87111     1.76307     0.01142     0.00117
  largest force 22.8 meV/Å
point 6
DAV:  14    -0.976919021875E+03    0.18960E-05   -0.11068E-06  2880   0.109E-02
   1 F= -.97691902E+03 E0= -.97691902E+03  d E =-.490311E-42
  in kB      -0.55227    -0.55956    -0.87381     1.72971    -0.01308    -0.00147
  largest force 12.3 meV/Å
point 7
DAV:  14    -0.976918912024E+03   -0.58702E-07   -0.85062E-07  3060   0.867E-03
   1 F= -.97691891E+03 E0= -.97691891E+03  d E =-.206352E-41
  in kB      -0.52920    -0.54512    -0.89152     1.72571    -0.02222    -0.00230
  largest force 16.3 meV/Å
point 8
DAV:  14    -0.976919120896E+03   -0.18610E-06   -0.65894E-07  2880   0.782E-03
   1 F= -.97691912E+03 E0= -.97691912E+03  d E =-.550947E-41
  in kB      -0.54001    -0.55812    -0.88934     1.75704     0.00022     0.00689
  largest force 7.0 meV/Å
point 9
DAV:  14    -0.976919067947E+03    0.14945E-05   -0.69800E-07  2925   0.788E-03
   1 F= -.97691907E+03 E0= -.97691907E+03  d E =-.160396E-40
  in kB      -0.54492    -0.55108    -0.90074     1.74313    -0.00451     0.00013
  largest force 13.2 meV/Å
point 10
DAV:  14    -0.976919107779E+03   -0.18685E-05   -0.55931E-07  2925   0.730E-03
   1 F= -.97691911E+03 E0= -.97691911E+03  d E =-.367717E-40
  in kB      -0.53628    -0.55724    -0.89300     1.73509    -0.01443     0.00077
  largest force 8.6 meV/Å
point 11
DAV:  14    -0.976919019001E+03    0.15436E-05   -0.54087E-07  2880   0.838E-03
   1 F= -.97691902E+03 E0= -.97691902E+03  d E =-.151432E-39
  in kB      -0.51751    -0.54765    -0.89862     1.75215    -0.00054    -0.00247
  largest force 14.1 meV/Å
point 12
DAV:  14    -0.976919092852E+03    0.18837E-07   -0.49479E-07  2880   0.796E-03
   1 F= -.97691909E+03 E0= -.97691909E+03  d E =-.393670E-39
  in kB      -0.53058    -0.54904    -0.88562     1.74966    -0.00487     0.00328
  largest force 8.7 meV/Å
point 13
DAV:  14    -0.976919145962E+03   -0.12333E-05   -0.87901E-07  2880   0.817E-03
   1 F= -.97691915E+03 E0= -.97691915E+03  d E =-.147217E-38
  in kB      -0.54869    -0.55274    -0.90051     1.74588    -0.01044     0.00947
  largest force 8.1 meV/Å
point 14
DAV:  14    -0.976919052038E+03    0.10955E-05   -0.44871E-07  2880   0.669E-03
   1 F= -.97691905E+03 E0= -.97691905E+03  d E =-.466086E-38
  in kB      -0.52090    -0.55418    -0.89277     1.74339    -0.00258    -0.00511
  largest force 15.5 meV/Å
point 15
DAV:  14    -0.976919067148E+03   -0.47432E-06   -0.78883E-07  2880   0.913E-03
   1 F= -.97691907E+03 E0= -.97691907E+03  d E =-.189734E-37
  in kB      -0.51851    -0.54567    -0.89682     1.74129    -0.00980     0.00543
  largest force 16.2 meV/Å
point 16
DAV:  14    -0.976919131098E+03    0.28629E-06   -0.79362E-07  2955   0.891E-03
   1 F= -.97691913E+03 E0= -.97691913E+03  d E =-.651024E-37
  in kB      -0.53717    -0.54719    -0.89099     1.75166    -0.00429     0.00931
  largest force 8.7 meV/Å
point 17
DAV:  14    -0.976919122552E+03    0.11654E-05   -0.51806E-07  2880   0.937E-03
   1 F= -.97691912E+03 E0= -.97691912E+03  d E =-.435449E-36
  in kB      -0.54210    -0.55823    -0.89753     1.73797    -0.00859     0.00345
  largest force 7.3 meV/Å
point 18
DAV:  14    -0.976919109816E+03    0.44798E-07   -0.48726E-07  2880   0.802E-03
   1 F= -.97691911E+03 E0= -.97691911E+03  d E =-.222327E-35
  in kB      -0.52023    -0.55688    -0.89381     1.74706    -0.01522    -0.00253
  largest force 11.8 meV/Å
point 19
DAV:  14    -0.976919121749E+03    0.12251E-06   -0.50145E-07  2880   0.809E-03
   1 F= -.97691912E+03 E0= -.97691912E+03  d E =-.853936E-35
  in kB      -0.53808    -0.55651    -0.88761     1.75704     0.00043     0.00711
  largest force 8.2 meV/Å
point 20
DAV:  14    -0.976919121634E+03   -0.12281E-06   -0.95319E-08  2880   0.354E-03
   1 F= -.97691912E+03 E0= -.97691912E+03  d E =-.309393E-34
  in kB      -0.53610    -0.55428    -0.88502     1.75691     0.00024     0.00684
  largest force 7.9 meV/Å
```

The last point's cell, positions and forces are:

```
  volume of cell :     2005.97
      direct lattice vectors                 reciprocal lattice vectors
    12.183376500 -0.108035900 -0.001752500     0.081683352 -0.044623330 -0.000029561
     5.862312400 10.731008800 -0.000669000     0.000822357  0.092738632 -0.000008131
     0.006227100  0.001283500 15.269243600     0.000009411 -0.000001058  0.065491125

 POSITION                                       TOTAL-FORCE (eV/Angst)
 -----------------------------------------------------------------------------------
      0.51448      0.50392      5.00274         0.000591      0.003160     -0.001150
      9.96163      1.41067      6.46048         0.000382      0.001635      0.003529
      6.52747      2.73776      6.48032         0.000243     -0.004797     -0.004544
      0.51825      0.50980      7.92230         0.000962     -0.006767      0.003893
     12.20695      2.06416      6.45853         0.000623     -0.000061      0.001097
      7.04559      9.49545      6.46426        -0.000165      0.000282      0.001876
     16.41200     10.41517      8.37341        -0.000394      0.000997     -0.000249
     16.40339     10.41019      4.56368         0.001470     -0.000911     -0.000192
      3.23069      5.56109      8.34827        -0.000535      0.002138      0.000582
      3.22672      5.55958      4.60623         0.000216     -0.000350      0.000397
     11.76885     10.66005      8.41548        -0.000976      0.001261     -0.000541
     11.76645     10.66050      4.53719        -0.001420     -0.000418     -0.000443
      9.32583      5.01480     12.19369        -0.000829      0.000052      0.000413
      9.40740      4.96988      8.37109        -0.000626      0.001661      0.000855
      3.23479      5.62081      0.76158         0.000088     -0.001220      0.001097
      3.24057      5.62208     12.19310        -0.000430     -0.000593      0.000216
     11.76004     10.66372      0.76050         0.000487      0.000094     -0.000181
     11.76608     10.66454     12.19139        -0.000363      0.000473     -0.000073
      9.40488      4.97205      4.58179        -0.001185     -0.000795      0.001165
      9.32033      5.01423      0.75943        -0.000684     -0.000155     -0.000026
     13.28847     10.35624      2.63807         0.000221      0.000580     -0.000093
      2.51802      4.22674      6.47855         0.000129      0.000208      0.000384
      8.43318      6.26043     14.11122        -0.000106      0.000096     -0.000042
      8.46626      6.24763     10.24826         0.000260      0.000399     -0.000049
      2.78154      4.14831      2.68832        -0.000507      0.000188      0.000339
     13.28779     10.40039      6.47522        -0.000191     -0.000191     -0.000123
     14.22175      7.50816      4.60174        -0.000083     -0.000130     -0.000132
     14.22496      7.50946      8.34811         0.000022      0.000178      0.000334
      5.46211      6.17949      8.29547        -0.000059      0.001139      0.000318
      5.52307      5.99477     12.15623        -0.000225      0.000275     -0.000181
      8.46406      2.87311      4.61457        -0.000108     -0.000315     -0.000988
      8.46931      2.87015      8.33948        -0.001246      0.000835     -0.001315
     11.72211      5.10821      4.46866        -0.000042      0.000549      0.000334
     11.72490      5.10657      8.48189         0.000193      0.000318     -0.000142
     10.42628      8.75728      8.39615         0.000020      0.000037      0.000302
     10.40511      8.76480     12.21770         0.000212     -0.000255      0.000286
      4.70493      1.87566      4.68349         0.000032     -0.000148     -0.000903
      4.70658      1.87508      8.27526         0.000675      0.000195     -0.000908
     13.29316     10.35627     10.31247         0.000189      0.000373      0.000010
      2.74885      4.17714     14.11211         0.000507     -0.000331     -0.000166
      8.83679      6.39398      6.47748         0.000346      0.000304     -0.000374
      8.46169      6.24804      2.70500        -0.000008      0.000164     -0.000149
      2.78655      4.14990     10.26670        -0.000799      0.000223     -0.000280
     13.26593     10.38369     14.11045         0.000551      0.000744     -0.000055
     14.28334      7.55861     12.18038         0.000266     -0.000180      0.000035
     14.27805      7.55766      0.76994         0.000409     -0.000328     -0.000092
      5.51728      5.99375      0.79797        -0.000135      0.000169     -0.000295
      5.45809      6.17939      4.65579         0.000411     -0.000445      0.000022
      8.32203      2.93495     12.14816        -0.000743     -0.000058     -0.000684
      8.31664      2.93433      0.80651        -0.000703     -0.000308     -0.000662
     11.65162      5.17213     12.21597         0.000258     -0.000004     -0.000007
     11.64606      5.17160      0.73614         0.000132      0.000080      0.000192
     10.39903      8.76410      0.73382         0.000313     -0.000335      0.000349
     10.42403      8.75768      4.55684         0.000820     -0.000851     -0.000209
      4.69788      1.90646     12.12346        -0.000033      0.000101     -0.000753
      4.69184      1.90552      0.83265         0.000164     -0.000021     -0.000539
     12.04398      7.34814     10.31640         0.000456      0.000126     -0.000069
     11.93070      7.17951      6.47586        -0.000460      0.000340     -0.000023
     12.03934      7.34889      2.63467         0.000130      0.000597     -0.000023
     12.08164      7.34541     14.11030         0.001800      0.000008     -0.000119
      6.16406      3.79728     10.09284        -0.000452      0.000457     -0.001287
     16.58252      8.40499      6.47199        -0.000075     -0.000267      0.001002
      6.15874      3.79645      2.86162         0.000374     -0.000338     -0.000374
      6.13060      3.74686     14.11201        -0.000370      0.000136     -0.000592
 -----------------------------------------------------------------------------------
    total drift:                               -0.006470     -0.011259     -0.004091
```

### From the stresses to their changes

With a finite basis, VASP's normal stresses carry an offset, which its energies don't, and which falls as one over the volume. It can be read from any strain that changes the volume, provided that both its cells settled and stayed in the same state. Between the two signs, Simpson's rule gives the work per volume as (σ₊ + 4σ₀ + σ₋)·ε/3, and the excess of that over the rise in energy per volume, divided by the change in relative volume, is the offset.

| strain | work (MPa) | rise in energy (MPa) | change in relative volume | offset (GPa) |
| --- | --- | --- | --- | --- |
| 1 | 0.81 | -0.21 | 0.020 | 0.051 |
| 2 | 0.77 | -0.18 | 0.020 | 0.047 |
| 3 | 0.98 | 0.13 | 0.020 | 0.043 |

Their median, 0.047 GPa, times the unstrained volume over the cell's own, is taken off every normal stress from here on. The values span 0.008 GPa. That leaves the unstrained cell with a stress of -0.002 -0.007 0.011 0.000 0.000 0.000 GPa.

Strain 1. Less the offset, the relaxed stress is 0.222 0.063 0.079 0.003 -0.001 -0.013 GPa, and the opposite strain's -0.255 -0.076 -0.065 0.000 0.001 0.011. Half their difference is 0.238 0.069 0.072 0.002 -0.001 -0.012 GPa. From the first points, with the atoms clamped, it is 0.954 0.325 0.247 0.000 0.000 0.043 GPa. The atoms relaxed away from where the strain put them. Taking half the difference between the two signs, the root mean square and the largest shift of each element are, in mÅ: Li 42.5 and 54.1; Cl 36.8 and 52.6; Ge 22.2 and 28.6; Se 27.2 and 44.3; Y 16.4 and 20.3; La 22.1 and 32.6.

Strain 2. Less the offset, the relaxed stress is 0.058 0.328 0.111 0.001 0.000 -0.015 GPa, and the opposite strain's -0.075 -0.354 -0.102 0.001 0.004 0.017. Half their difference is 0.067 0.341 0.107 0.000 -0.002 -0.016 GPa. From the first points, with the atoms clamped, it is 0.325 0.982 0.278 0.000 0.000 -0.002 GPa. The atoms relaxed away from where the strain put them. Taking half the difference between the two signs, the root mean square and the largest shift of each element are, in mÅ: Li 48.9 and 92.6; Cl 18.3 and 22.8; Ge 13.1 and 19.6; Se 22.3 and 42.6; Y 16.1 and 22.4; La 10.8 and 14.0.

Strain 3. Less the offset, the relaxed stress is 0.065 0.097 0.679 0.001 0.001 -0.023 GPa, and the opposite strain's -0.081 -0.114 -0.712 0.001 0.000 0.021. Half their difference is 0.073 0.106 0.696 0.000 0.000 -0.022 GPa. From the first points, with the atoms clamped, it is 0.247 0.275 0.920 0.000 0.000 -0.024 GPa. The atoms relaxed away from where the strain put them. Taking half the difference between the two signs, the root mean square and the largest shift of each element are, in mÅ: Li 39.1 and 61.4; Cl 25.2 and 28.9; Ge 5.5 and 9.9; Se 12.6 and 21.4; Y 5.8 and 6.5; La 11.0 and 13.5.

Strain 4. Less the offset, the relaxed stress is -0.007 -0.010 0.010 0.187 -0.019 0.001 GPa, and the opposite strain's -0.008 -0.009 0.010 -0.184 0.020 0.000. Half their difference is 0.000 -0.001 0.000 0.185 -0.020 0.000 GPa. From the first points, with the atoms clamped, it is 0.000 0.000 0.000 0.471 -0.035 0.000 GPa. The atoms relaxed away from where the strain put them. Taking half the difference between the two signs, the root mean square and the largest shift of each element are, in mÅ: Li 25.3 and 33.9; Cl 27.9 and 37.0; Ge 10.6 and 14.3; Se 19.7 and 30.8; Y 4.9 and 6.6; La 15.8 and 22.3.

Strain 5. Less the offset, the relaxed stress is -0.011 -0.009 0.014 -0.019 0.172 -0.001 GPa, and the opposite strain's -0.008 -0.007 0.010 0.021 -0.164 0.003. Half their difference is -0.001 -0.001 0.002 -0.020 0.168 -0.002 GPa. From the first points, with the atoms clamped, it is 0.000 0.000 0.000 -0.035 0.424 0.000 GPa. The atoms relaxed away from where the strain put them. Taking half the difference between the two signs, the root mean square and the largest shift of each element are, in mÅ: Li 50.8 and 68.1; Cl 54.0 and 74.8; Ge 10.8 and 16.7; Se 20.7 and 35.9; Y 7.6 and 10.6; La 16.5 and 23.1.

Strain 6. Less the offset, the relaxed stress is -0.025 -0.036 -0.023 0.002 0.000 0.163 GPa, and the opposite strain's 0.006 0.008 0.041 0.000 -0.001 -0.176. Half their difference is -0.016 -0.022 -0.032 0.001 0.000 0.169 GPa. From the first points, with the atoms clamped, it is 0.067 -0.001 -0.032 0.000 0.000 0.505 GPa. The atoms relaxed away from where the strain put them. Taking half the difference between the two signs, the root mean square and the largest shift of each element are, in mÅ: Li 31.7 and 39.7; Cl 34.0 and 57.5; Ge 6.1 and 10.0; Se 20.6 and 35.6; Y 23.2 and 39.7; La 22.3 and 35.6.

### Checks

The energies give a second estimate of each strain's stiffness, ε·Cε/|ε|², which owes nothing to the stresses. It can be much noisier, since the number of plane waves changes in steps with the cell, and so is only a check against gross errors. The sag is the work done on a cell, by the trapezoid rule, less its rise in energy, as a mean over the two signs. It is near zero if the response is linear, and large if the atoms or electrons fell into another state.

| strain | stiffness from the stresses (GPa) | from the energies (GPa) | mean sag (meV/atom) | largest shift of an atom (mÅ) | largest stress that the fit misses (GPa) |
| --- | --- | --- | --- | --- | --- |
| 1 | 23.8 | 23.6 | 0.002 | 55.9 | 0.001 |
| 2 | 34.1 | 34.1 | 0.000 | 102.3 | 0.001 |
| 3 | 69.6 | 69.2 | 0.004 | 64.9 | 0.001 |
| 4 | 12.4 | 12.3 | 0.001 | 40.2 | 0.001 |
| 5 | 11.2 | 11.2 | -0.001 | 88.2 | 0.001 |
| 6 | 11.3 | 10.9 | 0.008 | 57.8 | 0.001 |

To test the k-mesh, strain 1's relaxed cells were calculated again on a 3×3×2 mesh, without relaxing further. Less the offset, the stress came out, in GPa, as:

```
strain 1          0.2220 0.0634 0.0766 0.0032 -0.0005 -0.0124
strain 1 reversed -0.2540 -0.0748 -0.0666 -0.0003 0.0009 0.0110
```

Divided by the strain's smallest component, 1%, the change in half their difference moves a constant by at most 0.04 GPa.

To test the strain's size, strain 6 was repeated at half of it.

For ε₆ = 0.75%, the points were:

```
point 1
DAV:  21    -0.976923572136E+03   -0.15543E-05   -0.10694E-06  3960   0.101E-02
   1 F= -.97692357E+03 E0= -.97692357E+03  d E =-.873379E-16
  in kB      -0.74877    -0.34603    -0.38853    -2.51625    -0.00470    -0.00274
  largest force 103.7 meV/Å
point 2
DAV:  11    -0.976930981748E+03   -0.94712E-06   -0.99524E-06  5670   0.138E-02
   1 F= -.97693098E+03 E0= -.97693098E+03  d E =-.863575E-12
  in kB      -0.35514    -0.24070    -0.39097    -0.68988    -0.01461     0.00380
  largest force 18.1 meV/Å
point 3
DAV:  12    -0.976929878438E+03    0.35836E-06   -0.14702E-06  4095   0.102E-02
   1 F= -.97692988E+03 E0= -.97692988E+03  d E =-.807786E-11
  in kB      -0.29454    -0.29799    -0.42638    -0.60716    -0.01321    -0.00423
  largest force 38.8 meV/Å
point 4
DAV:   8    -0.976931649632E+03   -0.28837E-05   -0.24138E-05  6225   0.202E-02
   1 F= -.97693165E+03 E0= -.97693165E+03  d E =-.659182E-43
  in kB      -0.30132    -0.25662    -0.39248    -0.78062    -0.01290     0.00104
  largest force 16.2 meV/Å
point 5
DAV:  16    -0.976931318792E+03    0.86439E-06   -0.83157E-07  3240   0.104E-02
   1 F= -.97693132E+03 E0= -.97693132E+03  d E =-.479910E-41
  in kB      -0.29582    -0.27328    -0.40594    -0.85594    -0.01847    -0.00944
  largest force 15.0 meV/Å
point 6
DAV:  14    -0.976931677806E+03   -0.30348E-05   -0.13245E-06  3420   0.901E-03
   1 F= -.97693168E+03 E0= -.97693168E+03  d E =-.765835E-39
  in kB      -0.32729    -0.26135    -0.40618    -0.80908    -0.01240     0.00095
  largest force 7.9 meV/Å
point 7
DAV:  14    -0.976931646409E+03    0.20027E-05   -0.43720E-07  2880   0.737E-03
   1 F= -.97693165E+03 E0= -.97693165E+03  d E =-.288017E-37
  in kB      -0.32329    -0.26782    -0.41627    -0.81230    -0.01206     0.00045
  largest force 12.4 meV/Å
point 8
DAV:  14    -0.976931708767E+03   -0.53646E-06   -0.58725E-07  2895   0.955E-03
   1 F= -.97693171E+03 E0= -.97693171E+03  d E =-.603546E-36
  in kB      -0.31422    -0.24771    -0.42192    -0.79951    -0.01151    -0.00053
  largest force 11.4 meV/Å
point 9
DAV:  14    -0.976931722935E+03   -0.18826E-05   -0.76508E-07  2880   0.961E-03
   1 F= -.97693172E+03 E0= -.97693172E+03  d E =-.843442E-35
  in kB      -0.31472    -0.26135    -0.41631    -0.78552    -0.01089     0.00404
  largest force 14.1 meV/Å
point 10
DAV:  14    -0.976931773611E+03   -0.59372E-08   -0.54781E-07  2880   0.811E-03
   1 F= -.97693177E+03 E0= -.97693177E+03  d E =-.563913E-34
  in kB      -0.31355    -0.25198    -0.42717    -0.79440    -0.01011     0.00353
  largest force 6.7 meV/Å
point 11
DAV:  14    -0.976931742104E+03   -0.82400E-07   -0.70430E-07  2880   0.806E-03
   1 F= -.97693174E+03 E0= -.97693174E+03  d E =-.205045E-33
  in kB      -0.32333    -0.25093    -0.43284    -0.80425    -0.00956     0.00744
  largest force 10.6 meV/Å
point 12
DAV:  14    -0.976931710837E+03    0.41029E-07   -0.67707E-07  2880   0.716E-03
   1 F= -.97693171E+03 E0= -.97693171E+03  d E =-.385080E-11
  in kB      -0.32446    -0.24288    -0.42255    -0.79042    -0.01090    -0.00189
  largest force 7.3 meV/Å
point 13
DAV:  14    -0.976931784732E+03    0.96581E-07   -0.47899E-07  2880   0.826E-03
   1 F= -.97693178E+03 E0= -.97693178E+03  d E =-.617075E-11
  in kB      -0.30669    -0.24819    -0.41885    -0.78941    -0.01439     0.00137
  largest force 8.6 meV/Å
point 14
DAV:  19    -0.976931767523E+03   -0.44990E-06   -0.84749E-07  3960   0.947E-03
   1 F= -.97693177E+03 E0= -.97693177E+03  d E =-.692089E-17
  in kB      -0.31666    -0.25509    -0.43088    -0.79376    -0.01039     0.00358
  largest force 4.2 meV/Å
point 15
DAV:  14    -0.976931772744E+03    0.27481E-07   -0.16805E-07  3390   0.459E-03
   1 F= -.97693177E+03 E0= -.97693177E+03  d E =-.194001E-13
  in kB      -0.31409    -0.25227    -0.42687    -0.79383    -0.01036     0.00356
  largest force 4.4 meV/Å
```

For ε₆ = −0.75%, the points were:

```
point 1
DAV:  18    -0.976923073574E+03   -0.31271E-06   -0.16094E-06  4305   0.942E-03
   1 F= -.97692307E+03 E0= -.97692307E+03  d E =-.153607E-16
  in kB      -0.11896    -0.39327    -0.75546     2.53616    -0.00373    -0.00355
  largest force 106.4 meV/Å
point 2
DAV:  11    -0.976930164867E+03    0.29569E-06   -0.20143E-05  6375   0.158E-02
   1 F= -.97693016E+03 E0= -.97693016E+03  d E =-.194169E-11
  in kB      -0.52882    -0.55611    -0.71861     0.66381    -0.00713    -0.00334
  largest force 28.3 meV/Å
point 3
DAV:  11    -0.976928887218E+03    0.68654E-06   -0.69072E-06  5190   0.158E-02
   1 F= -.97692889E+03 E0= -.97692889E+03  d E =-.152217E-38
  in kB      -0.56244    -0.47556    -0.71150     0.56023    -0.02346     0.01071
  largest force 46.3 meV/Å
point 4
DAV:  11    -0.976930862280E+03   -0.69060E-06   -0.70279E-06  5490   0.127E-02
   1 F= -.97693086E+03 E0= -.97693086E+03  d E =-.142845E-35
  in kB      -0.52483    -0.54616    -0.74370     0.81050    -0.00431     0.00254
  largest force 22.2 meV/Å
point 5
DAV:  14    -0.976930815541E+03    0.84225E-06   -0.12087E-06  3060   0.231E-02
   1 F= -.97693082E+03 E0= -.97693082E+03  d E =-.702213E-34
  in kB      -0.54048    -0.53126    -0.70708     0.91574    -0.00912     0.01359
  largest force 18.7 meV/Å
point 6
DAV:  14    -0.976930913223E+03    0.52121E-06   -0.61946E-07  2925   0.860E-03
   1 F= -.97693091E+03 E0= -.97693091E+03  d E =-.197812E-33
  in kB      -0.53611    -0.54353    -0.67731     0.85574    -0.01341    -0.00894
  largest force 15.4 meV/Å
point 7
DAV:  14    -0.976931007465E+03   -0.26067E-06   -0.12914E-06  3090   0.818E-03
   1 F= -.97693101E+03 E0= -.97693101E+03  d E =-.266135E-33
  in kB      -0.51789    -0.55241    -0.68986     0.79082    -0.01637     0.00412
  largest force 12.2 meV/Å
point 8
DAV:  14    -0.976931011807E+03   -0.35245E-07   -0.43550E-07  2880   0.760E-03
   1 F= -.97693101E+03 E0= -.97693101E+03  d E =-.429035E-33
  in kB      -0.52805    -0.54715    -0.69174     0.80524    -0.00474    -0.00041
  largest force 9.7 meV/Å
point 9
DAV:  14    -0.976931013709E+03    0.83596E-06   -0.59529E-07  2880   0.945E-03
   1 F= -.97693101E+03 E0= -.97693101E+03  d E =-.381038E-11
  in kB      -0.55194    -0.57524    -0.68176     0.82861    -0.01515    -0.00758
  largest force 8.7 meV/Å
point 10
DAV:  14    -0.976931063827E+03    0.66669E-06   -0.51533E-07  2880   0.780E-03
   1 F= -.97693106E+03 E0= -.97693106E+03  d E =-.460988E-11
  in kB      -0.54133    -0.56240    -0.69387     0.83172    -0.01231     0.00267
  largest force 10.7 meV/Å
point 11
DAV:  14    -0.976931032105E+03   -0.11919E-05   -0.54807E-07  2880   0.797E-03
   1 F= -.97693103E+03 E0= -.97693103E+03  d E =-.433134E-11
  in kB      -0.52512    -0.56225    -0.68930     0.80638    -0.00788     0.00071
  largest force 5.4 meV/Å
point 12
DAV:  14    -0.976931031640E+03   -0.21086E-07   -0.97689E-08  2880   0.376E-03
   1 F= -.97693103E+03 E0= -.97693103E+03  d E =-.455586E-11
  in kB      -0.52609    -0.56222    -0.68939     0.80594    -0.00798     0.00080
  largest force 4.7 meV/Å
```

Less the offset, the relaxed stress is -0.016 -0.022 -0.005 0.001 0.000 0.079 GPa, and the opposite strain's 0.005 0.009 0.022 0.001 0.000 -0.081. Half their difference is -0.011 -0.015 -0.013 0.000 0.000 0.080 GPa. Doubled, that is -0.021 -0.031 -0.026 0.000 0.000 0.160 GPa, against the whole strain's -0.016 -0.022 -0.032 0.001 0.000 0.169. The difference has a part of 0.0028 GPa that is common to the three normal stresses, and at most 0.0095 GPa besides. The first is read as noise in the pressure, which any strain would have, and over a normal strain of 1% it is 0.28 GPa in a constant. The second holds noise as well as any curvature, and over the whole strain's smallest component, 1.5%, it is 0.63 GPa.

### The tensor

A least-squares fit of a tensor with the crystal's symmetry to all these stresses has 15 to spare. It leaves at most 0.14 GPa unexplained in a constant, and a standard deviation of 0.09 GPa. With the atoms relaxed it is, in GPa:

```
    23.8      6.8      7.2      0.1     -0.1     -1.1
     6.8     34.1     10.6      0.0     -0.1     -1.5
     7.2     10.6     69.6      0.0      0.1     -2.2
     0.1      0.0      0.0     12.4     -1.3      0.0
    -0.1     -0.1      0.1     -1.3     11.2      0.0
    -1.1     -1.5     -2.2      0.0      0.0     11.3
```

With the atoms clamped it is:

```
    95.4     32.5     24.7      0.0      0.0      4.4
    32.5     98.2     27.7      0.0      0.0     -0.1
    24.7     27.7     92.0      0.0      0.0     -2.2
     0.0      0.0      0.0     31.4     -2.3      0.0
     0.0      0.0      0.0     -2.3     28.3      0.0
     4.4     -0.1     -2.2      0.0      0.0     33.7
```

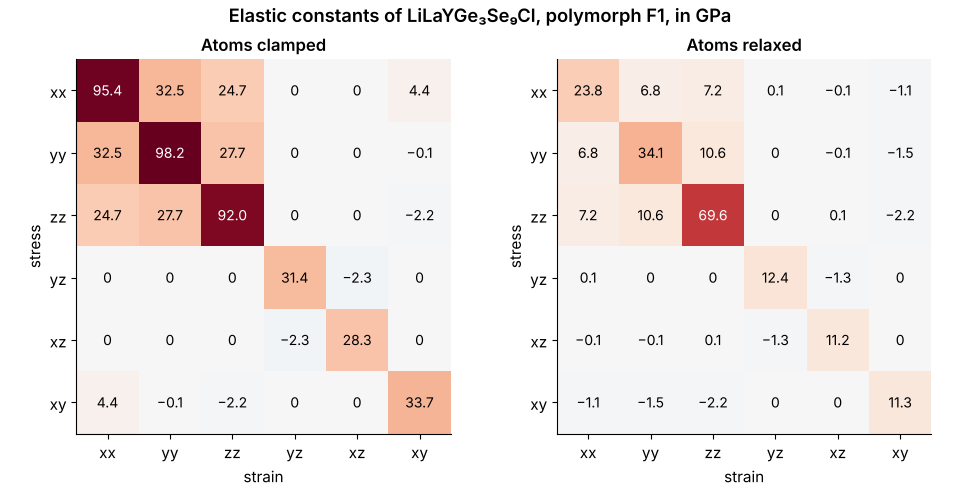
The elastic constants of polymorph F1 in GPa, with the atoms carried along by the strain (left) and after they relax (right). The atoms' own relaxation lowers the six diagonal constants by 24 to 75%.

The error bar of a constant is taken as the root of the summed squares of the fit's scatter, the change with the mesh and the change with the size of the strain, which is √(0.09² + 0.04² + 0.63²) = 0.64 GPa. A constant with an index of 1, 2 or 3 also has the noise in the pressure, which makes √(0.64² + 0.28²) = 0.70 GPa. It covers those alone, as far as the runs here test them. It leaves out the cutoff, the Fourier grids, the limit on forces, the stress left in the unstrained cell, the functional's error and the effect of temperature.

A crystal is mechanically stable if every strain costs energy, which needs all six eigenvalues to be positive in Kelvin's form, where each shear's row and column is multiplied by √2. They are 20.3, 20.7, 22.2, 26.5, 33.3 and 74.3 GPa. It is mechanically stable, since the tensor's least eigenvalue is 20.3 GPa, for a strain in the proportions ε₁ = 1, ε₂ = −0.43, ε₅ = 0.05, ε₆ = 0.31. This tests uniform strains only. The atoms relax within each strained cell's own size and symmetry, so an unstable vibration need not show.

In 2 of the 15 cells the relaxation stopped above the limit on forces, at up to 8 meV/Å.

### A polycrystal's moduli

The compliance is the tensor's inverse. In 1/TPa it is:

```
   45.35    -7.85    -3.44    -0.24     0.31     2.67
   -7.85    32.27    -4.02     0.10     0.26     2.83
   -3.44    -4.02    15.40    -0.01    -0.17     2.06
   -0.24     0.10    -0.01    81.89     9.60    -0.29
    0.31     0.26    -0.17     9.60    90.28     0.39
    2.67     2.83     2.06    -0.29     0.39    89.56
```

Voigt's bound gives every grain the same strain. With A = C₁₁ + C₂₂ + C₃₃ = 127.5, B = C₁₂ + C₁₃ + C₂₃ = 24.6 and D = C₄₄ + C₅₅ + C₆₆ = 34.9 GPa, the bulk modulus is (A + 2B)/9 = 19.6 GPa and the shear modulus (A − B + 3D)/15 = 13.8 GPa. Reuss's bound gives every grain the same stress. The same sums of the compliance are A′ = 93.03, B′ = -15.30 and D′ = 261.73 per TPa, so the bulk modulus is 1/(A′ + 2B′) = 16.0 GPa and the shear modulus 15/(4A′ − 4B′ + 3D′) = 12.3 GPa.

Hill's means of the two bounds are K = 17.8 GPa and G = 13.1 GPa. Young's modulus is then 9KG/(3K + G) = 31.5 GPa, and Poisson's ratio (3K − 2G)/(6K + 2G) = 0.205. The universal index of anisotropy comes from the ratios of the bounds, as 5 × 13.835/12.310 + 19.645/16.020 − 6 = 0.85, where an isotropic solid has 0.

Pugh's ratio K/G is 1.36. The larger it is, the more easily the crystal shears for its resistance to compression.

### How it depends on direction

Written with four indices, C_ijkl is the entry of Voigt's matrix, and S_ijkl is that of the compliance above, halved for each of its two pairs of indices that is a shear. Along a unit vector n, Young's modulus is 1/(S_ijkl n_i n_j n_k n_l), and the linear compressibility, by which a pressure shortens that direction, is S_ijkk n_i n_j. The shear modulus and Poisson's ratio also depend on a second direction at right angles, so the table has their ranges. The squares of the three sound speeds are the eigenvalues of C_ijkl n_j n_l over the density. The directions are those of the conventional cell.

| direction | Young's modulus (GPa) | linear compressibility (1/TPa) | shear modulus (GPa) | Poisson's ratio | sound speeds (km/s) |
| --- | --- | --- | --- | --- | --- |
| [1 0 0] | 22.1 | 34.06 | 11.1 to 11.2 | 0.08 to 0.17 | 1.68, 1.68, 2.46 |
| [0 1 0] | 27.0 | 26.79 | 10.8 to 10.9 | 0.08 to 0.20 | 1.66, 1.67, 2.74 |
| [0 0 1] | 64.9 | 7.95 | 10.4 to 13.2 | 0.17 to 0.31 | 1.62, 1.83, 4.19 |
| [1 1 0] | 22.9 | 33.83 | 10.4 to 10.8 | 0.06 to 0.16 | 1.62, 1.65, 2.50 |
| [1 −1 0] | 30.8 | 20.55 | 10.8 to 13.2 | 0.15 to 0.22 | 1.65, 1.82, 2.94 |
| [1 0 1] | 30.8 | 18.31 | 11.8 to 14.6 | 0.16 to 0.27 | 1.71, 1.87, 3.53 |
| [1 0 −1] | 30.9 | 17.90 | 11.7 to 14.6 | 0.17 to 0.28 | 1.71, 1.88, 3.53 |
| [0 1 1] | 31.3 | 15.40 | 11.6 to 16.9 | 0.17 to 0.34 | 1.70, 2.00, 3.53 |
| [0 1 −1] | 31.3 | 15.33 | 11.8 to 16.9 | 0.17 to 0.35 | 1.72, 2.00, 3.53 |
| [1 1 1] | 24.2 | 25.05 | 11.4 to 15.1 | 0.14 to 0.25 | 1.70, 1.99, 2.96 |
| [1 1 −1] | 24.4 | 24.79 | 11.4 to 15.0 | 0.15 to 0.25 | 1.71, 1.99, 2.96 |
| [1 −1 1] | 37.7 | 13.16 | 10.5 to 17.3 | 0.16 to 0.35 | 1.63, 2.05, 3.62 |
| [1 −1 −1] | 37.5 | 12.82 | 10.5 to 17.3 | 0.17 to 0.35 | 1.63, 2.05, 3.62 |

Over all directions, given as Cartesian unit vectors, Young's modulus runs from 21.8 GPa along (0.99, 0.16, 0.06) to 64.9 GPa along (0.00, 0.00, 1.00), and the linear compressibility runs from 7.95 per TPa along (-0.01, 0.01, 1.00) to 35.04 per TPa along (0.97, 0.25, 0.01). The shear modulus runs from 10.4 to 18.0 GPa, and Poisson's ratio from 0.06 to 0.37.

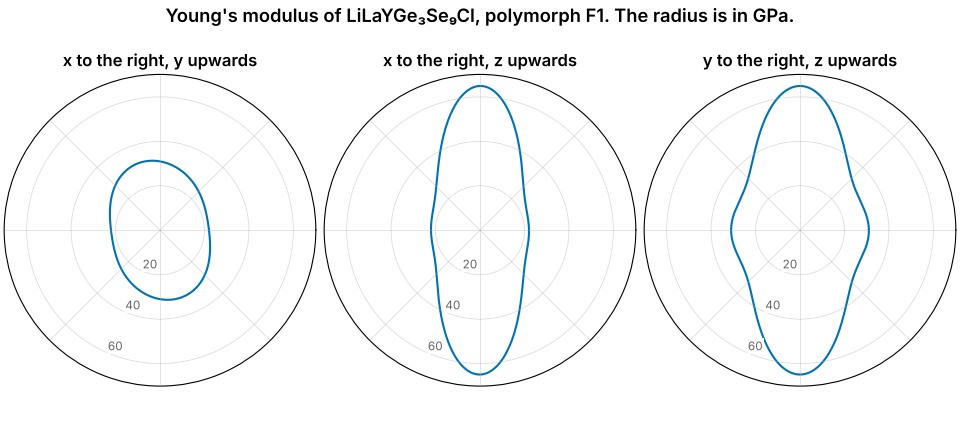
Young's modulus of polymorph F1 along each direction in the three Cartesian planes. An isotropic solid would give three equal circles. Over all directions, in these planes or not, it runs from 21.8 to 64.9 GPa.

### Sound and the Debye temperature

With the standard atomic masses, the cell's 4795.32 u in 2006.08 Å³ make a density ρ of 3.969 g/cm³. In a polycrystal the longitudinal speed is √((K + 4G/3)/ρ) = 2.981 km/s and the transverse √(G/ρ) = 1.815 km/s. With these as v_l and v_t, Debye's mean speed is v = [(2/v_t³ + 1/v_l³)/3]^(−1/3) = 2.005 km/s. Averaging the single crystal's own 1/v³ over directions gives 1.961 km/s instead. With 64 atoms in the cell, Debye's wave number is k_D = (6π² N/V)^(1/3) = 1.2362 per Å, and the Debye temperature is ħ k_D v/k_B = 189 K. It governs the lattice's heat capacity at low temperatures, and ignores the optical branches.

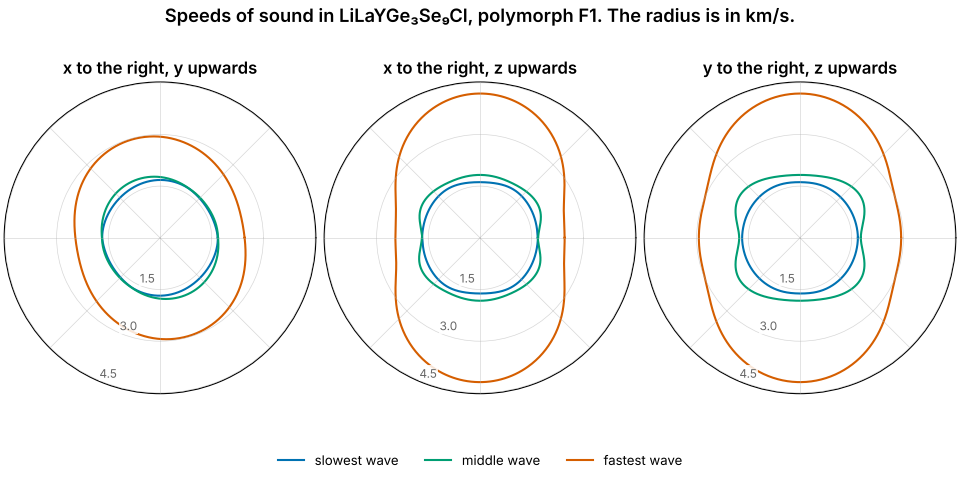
The phase speeds of the three sound waves of polymorph F1 along each direction in the three Cartesian planes. In these planes the slowest falls to 1.62 km/s, and the fastest reaches 4.19 km/s.

For error bars, the working above was repeated on 1,000 tensors. In each, every independent constant was shifted by a Gaussian draw with a standard deviation of 0.64 GPa. The noise in the pressure, 0.28 GPa, was drawn once for all the constants whose indices are both at most 3, and separately for each that has one such index. Half the range that holds the middle 68% of the results gives K = 17.8 ± 0.4 GPa, G = 13.1 ± 0.3 GPa, a Young's modulus of 31.5 ± 0.5 GPa, a Poisson's ratio of 0.205 ± 0.008, a longitudinal speed of 2.98 ± 0.02 km/s, a transverse speed of 1.81 ± 0.02 km/s and a Debye temperature of 189 ± 2 K. These leave out the uncertainty of Hill's mean itself, which the bounds put within ±1.8 GPa for K and ±0.8 GPa for G.

### Films

A film that is held to a substrate has an equal strain e in its plane and no stress on its faces. Its energy per volume is M e², where M is the plane's biaxial modulus, and its strain along the normal is proportional to e. The tensor gives these for the low-index planes:

| plane | biaxial modulus (GPa) | normal strain over e | energy at a misfit of 2% (meV/atom) |
| --- | --- | --- | --- |
| (1 0 0) | 52.1 | -0.55 | 4.1 |
| (0 1 0) | 49.2 | -0.50 | 3.9 |
| (0 0 1) | 33.5 | -0.26 | 2.6 |
| (1 1 0) | 60.2 | -0.51 | 4.7 |
| (1 0 1) | 38.1 | -0.54 | 3.0 |
| (1 0 −1) | 37.6 | -0.54 | 2.9 |
| (1 −1 0) | 48.4 | -0.53 | 3.8 |
| (0 1 1) | 34.6 | -0.59 | 2.7 |
| (0 1 −1) | 34.8 | -0.58 | 2.7 |
| (1 1 1) | 38.0 | -0.61 | 3.0 |
| (1 1 −1) | 37.7 | -0.61 | 3.0 |
| (1 −1 1) | 40.9 | -0.55 | 3.2 |
| (1 −1 −1) | 40.5 | -0.56 | 3.2 |

### How far to trust it

These are the constants of a perfect crystal at 0 K without vibrations. Warming usually softens a crystal, and pores soften a polycrystal much more. No error bar here covers the functional's own error. The cell has no centre of inversion, so a strain may polarise it. These constants are at zero electric field, and the sound speeds leave out the stiffening that such a polarisation would bring.

## Compression and biaxial strain of LiLaYGe3Se9Cl, polymorph F1

The elastic constants hold for small strains. These calculations go further, to see how the crystal stiffens under pressure, which of its bonds give way, and what it would cost to hold it to a substrate. They also follow its gap.

This polymorph has several orderings, and the values are for one of them: F1-1, 64 atoms in P1, standing for 84% of the weight at 300 K.

### The set-up

The settings and the unstrained structure are those of the elastic constants: VASP with plane waves up to 600 eV and r²SCAN+rVV10, in a cell of 64 atoms with a 2×2×2 k-mesh. There is no spin polarisation or spin–orbit coupling. Normal stresses first have the finite basis's offset taken off, which the strained cells put at 0.047 GPa, with tension positive, times the unstrained volume over the cell's own. The unstrained cell keeps a stress of -0.002 -0.007 0.011 0.000 0.000 0.000 GPa, with tension positive and in the order xx, yy, zz, yz, xz, xy. All pressures, stresses and energies here are counted from the unstrained cell's. A gap is the least over the k-mesh and the two k-points at which an earlier k-mesh had its band edges, so an edge that moved elsewhere, or to another k-point that was equivalent before the strain, would be missed. The k-points are in the calculated cell's reciprocal vectors. A relaxation starts from a guess in the open learned potential PET-OMat, as far as that stays near the start, and DFT takes it to forces under 10 meV/Å, or 20 after eight points. One that doesn't get there may end by repeating its best geometry. For each point the listings have VASP's last cycle, its energy in eV and its stress, and then the largest force. The stress is in kbar, in the order xx, yy, zz, xy, yz, zx, and is positive in compression, so a tenth of the mean of the first three is a pressure in GPa. The unstrained cell's last point was:

```
DAV:  14    -0.976935228804E+03   -0.14951E-06   -0.17224E-07  3285   0.476E-03
   1 F= -.97693523E+03 E0= -.97693523E+03  d E =-.812568E-40
  in kB      -0.45463    -0.40582    -0.58213     0.00447    -0.00480    -0.00317
```

The levels, in eV, are:

```
on the mesh  k = 0.0000 0.5000 0.0000  highest filled 1.0361  lowest empty 2.1681
on the mesh  k = 0.0000 0.0000 0.0000  highest filled 1.0254  lowest empty 1.7864
at an edge   k = 0.0000 0.5000 0.0000  highest filled 1.0361  lowest empty 2.1681
at an edge   k = 0.0000 0.0000 0.0000  highest filled 1.0254  lowest empty 1.7864
```

The gap is 1.7864 − 1.0361 = 0.7503 eV.

### Under pressure

At each pressure the cell and the atoms relax to the least enthalpy, E + PV. The cell keeps its atoms and whatever symmetry it has, so a transition that needs a larger or less symmetric one would not show. Space groups are those found within 0.01 Å.

At a target of 0.50 GPa the points were:

```
point 1
DAV:  18    -0.976789397767E+03   -0.22015E-05   -0.24038E-06  4410   0.856E-03
   1 F= -.97678940E+03 E0= -.97678940E+03  d E =-.415095E-18
  in kB       4.19832     5.07427     4.17002    -0.07964    -0.02145     0.00782
  largest force 59.5 meV/Å
point 2
DAV:  18    -0.976834553033E+03   -0.29821E-05   -0.45866E-06  4860   0.953E-03
   1 F= -.97683455E+03 E0= -.97683455E+03  d E =-.569115E-11
  in kB       4.34374     4.63368     4.36545    -0.00542     0.00571     0.00548
  largest force 68.8 meV/Å
point 3
DAV:  11    -0.976845582688E+03    0.15950E-05   -0.26156E-05  7410   0.246E-02
   1 F= -.97684558E+03 E0= -.97684558E+03  d E =-.124406E-36
  in kB       4.56734     4.54661     4.33201    -0.07858     0.00938    -0.01436
  largest force 29.4 meV/Å
point 4
DAV:  11    -0.976846117213E+03   -0.73631E-06   -0.68251E-06  4770   0.197E-02
   1 F= -.97684612E+03 E0= -.97684612E+03  d E =-.893272E-34
  in kB       4.58854     4.63458     4.39958     0.03135     0.00025     0.00210
  largest force 26.7 meV/Å
point 5
DAV:  15    -0.976844846441E+03    0.30748E-05   -0.12357E-06  3915   0.111E-02
   1 F= -.97684485E+03 E0= -.97684485E+03  d E =-.358289E-33
  in kB       4.53347     4.59753     4.40625     0.10361    -0.01061     0.00304
  largest force 46.7 meV/Å
point 6
DAV:  13    -0.976846598131E+03    0.12277E-05   -0.19245E-06  3960   0.157E-02
   1 F= -.97684660E+03 E0= -.97684660E+03  d E =-.249375E-33
  in kB       4.49291     4.58349     4.39480     0.01476    -0.01359    -0.00112
  largest force 20.4 meV/Å
point 7
DAV:  12    -0.976847937443E+03    0.49029E-06   -0.15881E-06  3915   0.130E-02
   1 F= -.97684794E+03 E0= -.97684794E+03  d E =-.259401E-33
  in kB       4.50164     4.56398     4.39918     0.00870    -0.01328    -0.00711
  largest force 9.2 meV/Å
```

The last point's cell, positions and forces are:

```
  volume of cell :     1949.44
      direct lattice vectors                 reciprocal lattice vectors
    11.997996644 -0.041093515 -0.002125213     0.083191390 -0.045504014 -0.000026945
     5.831082294 10.660507141 -0.000848659     0.000320680  0.093628762 -0.000008105
     0.005637076  0.001297521 15.212844487     0.000011640 -0.000001134  0.065733922

 POSITION                                       TOTAL-FORCE (eV/Angst)
 -----------------------------------------------------------------------------------
      0.60147      0.51522      4.96529         0.001411      0.002284     -0.002796
      9.84172      1.44481      6.44084         0.005701     -0.001058     -0.000051
      6.37653      2.82107      6.44864        -0.002102      0.000348      0.003820
      0.60816      0.51920      7.92141         0.002495     -0.001517     -0.000978
     12.07303      2.11255      6.44023        -0.000670      0.000973     -0.001074
      7.06117      9.44136      6.44300        -0.001060      0.001267      0.000385
     16.27610     10.41786      8.37525        -0.000485      0.002323      0.000359
     16.26762     10.41469      4.51676         0.001204     -0.000018     -0.001038
      3.22620      5.54885      8.32051         0.000671      0.002564     -0.001018
      3.22299      5.54671      4.58608         0.002238      0.002918      0.000863
     11.60269     10.63342      8.38128        -0.003097      0.001028     -0.000066
     11.60102     10.63362      4.52284        -0.003774     -0.001381     -0.002522
      9.24229      4.96810     12.14618         0.001388      0.000290      0.000011
      9.29653      4.94654      8.33718         0.000085      0.001054     -0.002236
      3.21626      5.61173      0.75354        -0.000813      0.001250      0.001004
      3.22115      5.61225     12.15188        -0.000061      0.002041      0.000481
     11.58728     10.62701      0.75618        -0.001025      0.001960      0.001005
     11.59262     10.62766     12.14666        -0.001374      0.002200     -0.001212
      9.29416      4.94846      4.56724         0.000067      0.000466      0.001600
      9.23719      4.96814      0.75849         0.001814     -0.000101      0.000029
     13.12365     10.35610      2.62714        -0.003621      0.004868      0.001930
      2.49503      4.22781      6.45468         0.001632      0.004866     -0.000229
      8.37830      6.23322     14.05852        -0.000390     -0.000576     -0.000161
      8.38991      6.22856     10.22235        -0.000441     -0.000307      0.000111
      2.74961      4.14378      2.67444        -0.002859      0.001875      0.001133
     13.12712     10.37877      6.45117        -0.000749      0.000600     -0.000022
     14.05131      7.56190      4.57356         0.001236     -0.000747      0.000983
     14.05358      7.56365      8.32862         0.001027     -0.001699     -0.000880
      5.46183      6.14116      8.26138        -0.002884     -0.000873     -0.000155
      5.49988      5.97833     12.11656        -0.001605     -0.001746      0.000005
      8.35369      2.85226      4.60704         0.002634      0.001349     -0.001966
      8.35593      2.85094      8.29371         0.002296      0.000759      0.000813
     11.60498      5.08744      4.45521        -0.001106     -0.000657      0.000263
     11.60754      5.08526      8.44752        -0.001419     -0.000578      0.000095
     10.26003      8.73446      8.36560         0.003535      0.001692      0.000615
     10.22227      8.73902     12.17130         0.001691      0.001368      0.000002
      4.55877      1.90858      4.66966         0.004285     -0.003960     -0.001240
      4.56109      1.90867      8.23437         0.004095     -0.003553      0.002120
     13.12787     10.35715     10.27469        -0.004539      0.004099     -0.000449
      2.71417      4.16740     14.05962        -0.000433      0.000871     -0.000053
      8.72045      6.37177      6.45312        -0.002376     -0.001471      0.000242
      8.38502      6.22897      2.68242         0.000024     -0.000501      0.000193
      2.75337      4.14453     10.23151        -0.001669      0.004265     -0.000522
     13.09795     10.37750     14.05774        -0.001856      0.000151      0.000151
     14.09709      7.61747     12.14125         0.000824     -0.001813      0.000597
     14.09243      7.61702      0.76057         0.001499     -0.001801     -0.000129
      5.49493      5.97798      0.78698        -0.001103     -0.001149     -0.000239
      5.45901      6.13883      4.64291        -0.003237      0.000105      0.001752
      8.25669      2.88349     12.10011        -0.000011      0.001792      0.000141
      8.25203      2.88322      0.80345         0.000101      0.001817     -0.000824
     11.56009      5.13020     12.16870        -0.001437     -0.000737     -0.000173
     11.55496      5.13052      0.73615        -0.001083     -0.000940      0.000085
     10.21671      8.73864      0.73222         0.001785      0.001154      0.000463
     10.25857      8.73466      4.53993         0.002887      0.002212     -0.000490
      4.55309      1.93127     12.08284         0.002899     -0.003522     -0.000184
      4.54800      1.93060      0.82207         0.002513     -0.003017     -0.000326
     11.87315      7.32677     10.28104        -0.004862     -0.005160     -0.000396
     11.78724      7.17121      6.45206        -0.000426     -0.001299     -0.000069
     11.86933      7.32878      2.62231        -0.004819     -0.007798     -0.000176
     11.90095      7.31997     14.05812        -0.001486     -0.002840      0.000096
      6.08445      3.76253     10.06694         0.004074     -0.001225      0.000946
     16.41295      8.43813      6.44834        -0.005378     -0.005194      0.001462
      6.08018      3.76273      2.83617         0.004684     -0.001904     -0.001520
      6.06509      3.70953     14.05844         0.003453      0.002334     -0.000561
 -----------------------------------------------------------------------------------
    total drift:                                0.006754      0.003290     -0.018395
```

The levels, in eV, are:

```
on the mesh  k = 0.0000 0.5000 0.0000  highest filled 1.2565  lowest empty 2.3893
on the mesh  k = 0.0000 0.0000 0.0000  highest filled 1.2448  lowest empty 1.9775
at an edge   k = 0.0000 0.5000 0.0000  highest filled 1.2564  lowest empty 2.3893
at an edge   k = 0.0000 0.0000 0.0000  highest filled 1.2448  lowest empty 1.9775
```

The gap is 1.9775 − 1.2565 = 0.7210 eV.

At a target of 1.00 GPa the points were:

```
point 1
DAV:  18    -0.976521485956E+03   -0.29269E-06   -0.10142E-06  4155   0.875E-03
   1 F= -.97652149E+03 E0= -.97652149E+03  d E =-.150355E-15
  in kB       9.00543     9.72469     9.27470     0.22010    -0.01289     0.02288
  largest force 60.1 meV/Å
point 2
DAV:  18    -0.976604299741E+03   -0.30311E-05   -0.48389E-06  4995   0.868E-03
   1 F= -.97660430E+03 E0= -.97660430E+03  d E =-.843028E-43
  in kB       9.34277     9.70308     9.29701    -0.07241    -0.02711    -0.02568
  largest force 63.1 meV/Å
point 3
DAV:  11    -0.976628751864E+03    0.13713E-05   -0.16965E-05  6405   0.203E-02
   1 F= -.97662875E+03 E0= -.97662875E+03  d E =-.176828E-39
  in kB       9.48944     9.38827     9.19927    -0.12794    -0.01324    -0.03464
  largest force 33.6 meV/Å
point 4
DAV:  12    -0.976632807645E+03    0.27903E-05   -0.36167E-06  4200   0.128E-02
   1 F= -.97663281E+03 E0= -.97663281E+03  d E =-.103439E-38
  in kB       9.59141     9.57513     9.35314     0.01134    -0.00682    -0.00289
  largest force 17.1 meV/Å
point 5
DAV:  12    -0.976630679184E+03    0.26419E-05   -0.17513E-06  3960   0.137E-02
   1 F= -.97663068E+03 E0= -.97663068E+03  d E =-.371790E-38
  in kB       9.52186     9.56048     9.43735     0.08249    -0.00189    -0.00367
  largest force 25.3 meV/Å
point 6
DAV:   8    -0.976629654021E+03   -0.30825E-05   -0.20252E-05  5745   0.257E-02
   1 F= -.97662965E+03 E0= -.97662965E+03  d E =-.266719E-37
  in kB       9.50736     9.58130     9.44465     0.00220    -0.00210     0.00745
  largest force 12.0 meV/Å
point 7
DAV:  11    -0.976627773616E+03    0.13658E-05   -0.16160E-05  6570   0.203E-02
   1 F= -.97662777E+03 E0= -.97662777E+03  d E =-.270363E-36
  in kB       9.47920     9.57273     9.37095    -0.04419    -0.01126    -0.01058
  largest force 17.0 meV/Å
point 8
DAV:   8    -0.976629375916E+03   -0.23221E-05   -0.19104E-05  6255   0.219E-02
   1 F= -.97662938E+03 E0= -.97662938E+03  d E =-.269705E-36
  in kB       9.52194     9.54136     9.33618    -0.01771    -0.01440    -0.01277
  largest force 21.6 meV/Å
point 9
DAV:  11    -0.976634064998E+03    0.25836E-06   -0.10326E-05  5550   0.208E-02
   1 F= -.97663406E+03 E0= -.97663406E+03  d E =-.494105E-37
  in kB       9.51114     9.49866     9.32328     0.09660    -0.00693     0.00771
  largest force 22.8 meV/Å
point 10
DAV:   9    -0.976631560086E+03    0.90290E-06   -0.53208E-06  4965   0.474E-02
   1 F= -.97663156E+03 E0= -.97663156E+03  d E =-.308409E-36
  in kB       9.58830     9.62920     9.46858     0.05415    -0.00799    -0.00646
  largest force 15.7 meV/Å
```

The last point's cell, positions and forces are:

```
  volume of cell :     1903.10
      direct lattice vectors                 reciprocal lattice vectors
    11.854298633 -0.053008161 -0.003193124     0.084152705 -0.045816102 -0.000022408
     5.750321979 10.561902370 -0.002040938     0.000422346  0.094449971 -0.000001883
     0.004191980  0.000283597 15.163078645     0.000017778  0.000003065  0.065949663

 POSITION                                       TOTAL-FORCE (eV/Angst)
 -----------------------------------------------------------------------------------
      0.65610      0.53955      4.92704         0.009195      0.008850      0.009190
      9.73052      1.41413      6.43249         0.003892      0.000073     -0.006898
      6.21540      2.90658      6.42297         0.007597      0.002198      0.002481
      0.67445      0.54402      7.90824         0.003587     -0.003614     -0.011226
     11.94166      2.09490      6.41644         0.003886     -0.000940     -0.002725
      7.02822      9.37705      6.41656         0.006322      0.008486     -0.004739
     16.11979     10.32211      8.37333         0.001430      0.001420      0.003179
     16.10388     10.31693      4.47340         0.000029      0.000387     -0.001223
      3.19467      5.51645      8.29865        -0.001904      0.002313      0.002844
      3.19283      5.51226      4.56626        -0.000582      0.002155     -0.003030
      5.66538     -0.02386      8.35157        -0.004561     -0.000302      0.008869
      5.66590     -0.02396      4.50984        -0.004430     -0.000699     -0.007928
      9.14767      4.87510     12.10366         0.000430     -0.003097      0.000453
      9.18034      4.87117      8.30481        -0.003736     -0.008279      0.001922
      3.17700      5.58551      0.74780         0.002225     -0.000111     -0.000936
      3.18026      5.58619     12.11531         0.001539     -0.000255      0.001297
     11.40038     10.52153      0.75118        -0.000975     -0.000002      0.001219
     11.40341     10.52188     12.10603        -0.001261     -0.000001      0.000147
      9.17986      4.87127      4.55477        -0.003315     -0.008588     -0.000879
      9.14485      4.87518      0.75609         0.000639     -0.003348     -0.000109
     12.94344     10.28634      2.61755        -0.001318      0.002898     -0.001173
      2.45741      4.20671      6.43440        -0.004378     -0.002877     -0.000823
      8.30618      6.15468     14.01162         0.000179      0.000864      0.000179
      8.30410      6.15768     10.19680         0.000014     -0.000470     -0.000072
      2.69563      4.11691      2.66025         0.000487     -0.001210      0.003898
     12.93890     10.25979      6.42881         0.004359      0.004205      0.000801
     13.89338      7.51731      4.54481         0.000134     -0.000822      0.000120
     13.89406      7.52083      8.31279        -0.000512     -0.001342      0.000106
      5.43502      6.07743      8.23274         0.000256      0.003813      0.002242
      5.45777      5.93357     12.08086        -0.003198      0.002724     -0.000174
      8.23215      2.78245      4.60469         0.001608      0.008252     -0.002823
      8.22961      2.78364      8.25196         0.001522      0.008807      0.002030
     11.48455      5.00700      4.44586         0.001101      0.002299      0.004936
     11.48531      5.00457      8.41224         0.000675      0.001864     -0.005945
     10.08686      8.63556      8.34518        -0.002448      0.001897     -0.000531
     10.04225      8.63286     12.13221         0.000782      0.002472      0.000344
      4.43203      1.89465      4.65701        -0.004057     -0.006973      0.004772
      4.43125      1.89428      8.20066         0.000368     -0.002646     -0.001971
     12.94479     10.28670     10.23851        -0.001055      0.003851      0.001401
      2.66179      4.13926     14.01315        -0.001406      0.000862      0.000590
      8.60005      6.29814      6.43001        -0.000916     -0.001249     -0.000000
      8.30133      6.15709      2.66351        -0.000896     -0.000021      0.000118
      2.69743      4.11874     10.20288         0.000666     -0.000927     -0.002347
     12.91570     10.29919     14.00978        -0.001047      0.000989      0.000541
     13.92753      7.58240     12.10415         0.000130     -0.002803     -0.001219
     13.92514      7.58214      0.75233         0.000248     -0.002556      0.001400
      5.45448      5.93338      0.78045        -0.003100      0.003002      0.000818
      5.43411      6.07086      4.63302        -0.001002      0.003678     -0.001472
      8.17023      2.79203     12.05832        -0.000954      0.002855      0.000349
      8.16841      2.79158      0.79925        -0.000999      0.002927     -0.000067
     11.45857      5.02400     12.12584        -0.001776      0.001911     -0.000787
     11.45571      5.02412      0.73315        -0.001899      0.002648      0.001351
     10.03911      8.63262      0.72703         0.000189      0.002441     -0.000892
     10.08783      8.63544      4.51381        -0.004685      0.003314      0.000645
      4.42264      1.90556     12.04814         0.001031     -0.001487      0.000830
      4.41980      1.90529      0.81254         0.001340     -0.001718     -0.000338
     11.70895      7.23580     10.24908        -0.002597     -0.005775      0.003981
     11.64405      7.11031      6.42947         0.002595     -0.011952      0.000366
     11.70813      7.23664      2.60887        -0.003160     -0.006204     -0.003737
     11.73514      7.22368     14.01072        -0.001189     -0.002975     -0.000427
      5.99464      3.69759     10.04645         0.003294     -0.004440     -0.009090
     16.24861      8.36483      6.42559        -0.001861     -0.001080      0.000885
      5.99449      3.69694      2.81216         0.003176     -0.004997      0.009202
      5.98459      3.64496     14.01147         0.000296     -0.000694      0.000079
 -----------------------------------------------------------------------------------
    total drift:                                0.019874     -0.000651     -0.034201
```

The levels, in eV, are:

```
on the mesh  k = 0.0000 0.5000 0.0000  highest filled 1.4488  lowest empty 2.5787
on the mesh  k = 0.0000 0.0000 0.0000  highest filled 1.4378  lowest empty 2.1440
at an edge   k = 0.0000 0.5000 0.0000  highest filled 1.4486  lowest empty 2.5785
at an edge   k = 0.0000 0.0000 0.0000  highest filled 1.4376  lowest empty 2.1437
```

The gap is 2.1437 − 1.4488 = 0.6949 eV.

At a target of 2.00 GPa the points were:

```
point 1
DAV:  18    -0.975780050421E+03   -0.62140E-06   -0.24184E-06  4500   0.914E-03
   1 F= -.97578005E+03 E0= -.97578005E+03  d E =-.285367E-42
  in kB      19.19026    19.72766    19.69061     0.08160    -0.04006     0.03522
  largest force 90.1 meV/Å
point 2
DAV:  17    -0.975924539804E+03   -0.10802E-05   -0.26803E-06  4455   0.107E-02
   1 F= -.97592454E+03 E0= -.97592454E+03  d E =-.685520E-11
  in kB      19.31258    19.27187    19.40229    -0.17372    -0.02191    -0.03581
  largest force 61.2 meV/Å
point 3
DAV:  12    -0.975928315285E+03    0.12103E-05   -0.63785E-06  4515   0.156E-02
   1 F= -.97592832E+03 E0= -.97592832E+03  d E =-.223711E-37
  in kB      19.46549    19.54204    19.20451    -0.09823     0.01862     0.01651
  largest force 64.2 meV/Å
point 4
DAV:  10    -0.975910070919E+03   -0.73956E-06   -0.18722E-05  6390   0.239E-02
   1 F= -.97591007E+03 E0= -.97591007E+03  d E =-.317774E-36
  in kB      19.57542    19.62012    19.29949    -0.01379     0.01596     0.01530
  largest force 17.0 meV/Å
point 5
DAV:  10    -0.975914198580E+03   -0.13347E-05   -0.10644E-05  5460   0.213E-02
   1 F= -.97591420E+03 E0= -.97591420E+03  d E =-.688928E-36
  in kB      19.45250    19.43059    19.38535     0.00263    -0.02315    -0.02464
  largest force 23.9 meV/Å
point 6
DAV:  11    -0.975914861635E+03    0.16756E-05   -0.68819E-06  4980   0.146E-02
   1 F= -.97591486E+03 E0= -.97591486E+03  d E =-.104809E-35
  in kB      19.42525    19.48923    19.39424    -0.02140    -0.01250    -0.01652
  largest force 18.6 meV/Å
point 7
DAV:  10    -0.975918127844E+03   -0.11975E-05   -0.19125E-05  6150   0.242E-02
   1 F= -.97591813E+03 E0= -.97591813E+03  d E =-.618752E-36
  in kB      19.41395    19.50519    19.25359    -0.01788     0.00615     0.01324
  largest force 13.3 meV/Å
point 8
DAV:   9    -0.975914442679E+03    0.31007E-05   -0.27869E-05  6495   0.258E-02
   1 F= -.97591444E+03 E0= -.97591444E+03  d E =-.996707E-36
  in kB      19.64267    19.68540    19.45662    -0.00194     0.00525     0.00330
  largest force 12.7 meV/Å
point 9
DAV:  12    -0.975916150728E+03    0.37426E-06   -0.24597E-06  3990   0.120E-02
   1 F= -.97591615E+03 E0= -.97591615E+03  d E =-.777369E-35
  in kB      19.43409    19.40885    19.32985     0.06677    -0.02018    -0.02943
  largest force 31.6 meV/Å
point 10
DAV:  12    -0.975918848444E+03    0.37215E-06   -0.21135E-06  3960   0.120E-02
   1 F= -.97591885E+03 E0= -.97591885E+03  d E =-.239228E-35
  in kB      19.44166    19.47415    19.32099     0.00672    -0.00925    -0.00587
  largest force 7.2 meV/Å
```

The last point's cell, positions and forces are:

```
  volume of cell :     1826.05
      direct lattice vectors                 reciprocal lattice vectors
    11.624054273 -0.058272391 -0.002176007     0.085795312 -0.046515594 -0.000029277
     5.632897799 10.389553758 -0.001342892     0.000481204  0.095989630 -0.000003504
     0.005429369  0.000523155 15.079242105     0.000012424  0.000001836  0.066316326

 POSITION                                       TOTAL-FORCE (eV/Angst)
 -----------------------------------------------------------------------------------
      0.82600      0.58013      4.86867         0.004914     -0.005324     -0.000200
      9.57013      1.37390      6.38452         0.001485     -0.000496     -0.000159
      5.94802      3.12836      6.38815         0.001908      0.001230     -0.001792
      0.81907      0.58369      7.91447         0.002577      0.001366      0.000095
     11.75627      2.05591      6.38566        -0.000347      0.000043      0.003033
      7.00284      9.25750      6.39588         0.000988      0.001754      0.000828
     15.90362     10.16546      8.38646         0.001655      0.000154      0.000700
     15.90949     10.15753      4.38962        -0.000685      0.000029      0.001573
      3.15209      5.46745      8.26585        -0.001052      0.000281     -0.000393
      3.14981      5.46614      4.52673        -0.000534      0.001338     -0.000259
      5.49433     -0.01374      8.29658         0.000030     -0.001251     -0.000692
      5.49279     -0.01434      4.49503        -0.000461     -0.000452     -0.003011
      8.99393      4.73438     12.03740        -0.000341      0.000274     -0.000311
      8.99824      4.74010      8.26015        -0.000457     -0.000402     -0.000606
      3.11949      5.54315      0.73995         0.000349      0.001285      0.000394
      3.12387      5.54321     12.05164         0.000517      0.001132      0.000037
     11.10242     10.34780      0.74768        -0.000200     -0.001132     -0.000406
     11.10642     10.34814     12.04100         0.000446     -0.001522     -0.000542
      8.99665      4.74143      4.52940         0.000247     -0.000688     -0.000292
      8.98944      4.73443      0.75241         0.000115     -0.000294     -0.000925
     12.65541     10.19320      2.60634        -0.001463     -0.000012     -0.000175
      2.37070      4.20283      6.39725         0.001882     -0.001013      0.000375
      8.17752      6.03218     13.93463         0.000160     -0.000385     -0.000012
      8.16490      6.03958     10.15200         0.000532     -0.000384     -0.000120
      2.61107      4.07618      2.63918         0.000385     -0.000034      0.000155
     12.65734     10.08715      6.39351        -0.000954      0.000050     -0.000181
     13.64914      7.46687      4.49534        -0.000003     -0.001067      0.000471
     13.65061      7.46766      8.29276        -0.000285     -0.000582     -0.000462
      5.40275      5.95085      8.17351        -0.001407      0.001505      0.000844
      5.39701      5.85565     12.00799        -0.000736      0.000652      0.000017
      8.02712      2.67305      4.61111        -0.000275      0.001141     -0.000006
      8.02781      2.67300      8.17264        -0.001313      0.000877     -0.000490
     11.29192      4.85259      4.41257        -0.000267      0.000854      0.000564
     11.29362      4.85088      8.37615        -0.000311      0.000842     -0.000228
      9.84358      8.45366      8.30538        -0.000478      0.001003      0.000114
      9.76669      8.45652     12.06434        -0.000959      0.000389      0.000419
      4.20535      1.86564      4.64425         0.000944     -0.001108      0.000390
      4.20804      1.86657      8.14351         0.001321     -0.000818      0.000549
     12.65833     10.19296     10.18171        -0.002116      0.002000      0.000155
      2.58480      4.09946     13.93591         0.000449      0.000314     -0.000206
      8.43160      6.17228      6.39539         0.000001     -0.000890      0.000175
      8.16098      6.03973      2.63818         0.000278     -0.000458      0.000059
      2.61458      4.07635     10.15297         0.000157      0.000739     -0.000414
     12.62770     10.17718     13.93355        -0.001043      0.002172      0.000287
     13.66334      7.53631     12.04496        -0.000034     -0.001009     -0.000457
     13.65919      7.53633      0.74319        -0.000047     -0.001257     -0.000018
      5.39261      5.85590      0.78126        -0.000779      0.000716      0.000061
      5.40098      5.94802      4.61767        -0.000165     -0.001134      0.000718
      8.03906      2.65105     11.99254        -0.000824      0.000490     -0.000485
      8.03472      2.65095      0.79513        -0.000591      0.000664     -0.000465
     11.29373      4.85564     12.06578        -0.001438      0.001550      0.000006
     11.28921      4.85563      0.72400        -0.001191      0.001649      0.000442
      9.76231      8.45646      0.72585        -0.001038      0.000212      0.000585
      9.84184      8.45340      4.48511        -0.000574      0.000674      0.000750
      4.20684      1.87119     11.99812         0.001297     -0.000348     -0.000690
      4.20239      1.87062      0.79177         0.001311     -0.000001     -0.000354
     11.46565      7.07765     10.20114        -0.000648     -0.000921      0.001168
     11.44775      6.96156      6.39478        -0.000829      0.001118      0.000141
     11.46270      7.07826      2.58791        -0.000715     -0.000005     -0.000489
     11.48313      7.07194     13.93425        -0.000935     -0.000315      0.000347
      5.85530      3.56795     10.00868         0.000823     -0.001124     -0.000515
     16.00992      8.26350      6.39231        -0.000559     -0.000335      0.000261
      5.85158      3.56830      2.77888         0.000615     -0.001760      0.000043
      5.85974      3.54492     13.93406         0.000663     -0.001974     -0.000402
 -----------------------------------------------------------------------------------
    total drift:                                0.023660      0.002014     -0.028009
```

The levels, in eV, are:

```
on the mesh  k = 0.0000 0.5000 0.0000  highest filled 1.7968  lowest empty 2.9068
on the mesh  k = 0.0000 0.0000 0.0000  highest filled 1.7921  lowest empty 2.4389
at an edge   k = 0.0000 0.5000 0.0000  highest filled 1.7968  lowest empty 2.9068
at an edge   k = 0.0000 0.0000 0.0000  highest filled 1.7921  lowest empty 2.4389
```

The gap is 2.4389 − 1.7968 = 0.6421 eV.

Together, the points are:

| pressure (GPa) | volume (Å³/atom) | energy (meV/atom) | a, b, c (Å) | space group | gap (eV) | Ge–Se (Å) | La–Cl (Å) | La–Se (Å) | Li–Cl (Å) | Li–Se (Å) | Y–Se (Å) |
| --- | --- | --- | --- | --- | --- | --- | --- | --- | --- | --- | --- |
| 0.000 | 31.345 | 0.00 | 12.1833, 12.3059, 15.2692 | P1 | 0.750 | 2.3852 | 2.7900 | 3.1485 | 2.3899 | 2.7917 | 2.9618 |
| 0.498 | 30.460 | 1.36 | 11.9981, 12.1510, 15.2128 | P1 | 0.721 | 2.3807 | 2.7831 | 3.1399 | 2.3896 | 2.7944 | 2.9595 |
| 1.007 | 29.736 | 4.74 | 11.8544, 12.0258, 15.1631 | P1 | 0.695 | 2.3762 | 2.7773 | 3.1325 | 2.3877 | 2.8105 | 2.9574 |
| 1.994 | 28.532 | 15.88 | 11.6242, 11.8183, 15.0792 | P1 | 0.642 | 2.3678 | 2.7651 | 3.1234 | 2.3943 | 2.8675 | 2.9550 |

By 1.99 GPa the crystal's lengths have changed by -3.09% on average, and its mean bond lengths by -0.73% for Ge–Se, -0.89% for La–Cl, -0.80% for La–Se, +0.18% for Li–Cl, +2.71% for Li–Se and -0.23% for Y–Se. The columns of bonds follow the same pairs of atoms at every pressure, those that at rest are within 1.2 times an atom's nearest distance and under 1 Å longer than the sum of the covalent radii, or else under 1.1 times that sum, counting only a cation's distances to anions. No kind of bond shortens nearly as much as the cell, so the volume is lost largely by bending or from the spaces between the polyhedra.

The Birch–Murnaghan equation of third order is P = (3K/2)(x⁷ − x⁵)[1 + (3/4)(K′ − 4)(x² − 1)], with x = (V₀/V)^(1/3). With V₀ held at 31.345 Å³/atom, a fit to 4 points gives K = 16.4 ± 0.4 GPa and K′ = 5.48 ± 0.59, where the error bars are the standard errors of the fit. It returns the pressures 0.000 0.508 0.999 1.995 GPa, and misses none by more than 0.010. A single crystal under pressure has the same stress everywhere, so K should equal Reuss's bound from the elastic tensor, which is 16.0 GPa.

The parabola through the three points nearest to zero pressure gives the gap a slope of -62.5 ± 5.7 meV/GPa. Against the logarithm of the volume the slope, which is the gap's deformation potential, is +0.99 ± 0.05 eV. The error bar is the largest change as further points join the fit.

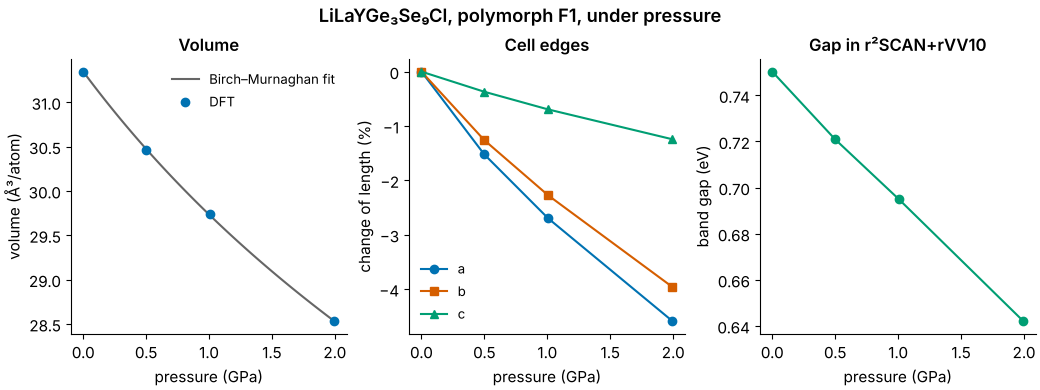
The volume of polymorph F1 against pressure (left), and the change in its cell's edges (middle) and its gap in DFT (right). That is the conventional P1 cell of these runs, whose a, b and c at rest are 12.18, 12.31 and 15.27 Å. At 1.99 GPa the volume is 9.0% smaller than at rest.

### As a strained film

The (0 0 1) planes are the lattice's most widely spaced, with the normal (0.00, 0.00, 1.00), and are the one orientation tried for a film. That plane is stretched or squeezed equally in all directions, as a substrate would hold it, with a positive misfit for a stretch, while the atoms, the thickness and the tilt of the cell's third axis relax. The cell is bulk crystal, with no surface or interface.

At a misfit of -2.0% the points were:

```
point 1
DAV:  18    -0.976725502749E+03   -0.12963E-05   -0.14048E-06  4185   0.100E-02
   1 F= -.97672550E+03 E0= -.97672550E+03  d E =-.148470E-24
  in kB       4.94813     5.82187    -1.42858    -0.08518    -0.02555     0.00602
  largest force 61.4 meV/Å
point 2
DAV:  13    -0.976750385263E+03   -0.12796E-05   -0.28142E-05  6360   0.176E-02
   1 F= -.97675039E+03 E0= -.97675039E+03  d E =-.291109E-21
  in kB       5.71956     7.36918    -0.50538    -0.40096    -0.01238    -0.00211
  largest force 65.1 meV/Å
point 3
DAV:  15    -0.976753958161E+03   -0.31980E-05   -0.10715E-05  5340   0.128E-02
   1 F= -.97675396E+03 E0= -.97675396E+03  d E =-.316511E-16
  in kB       5.95767     7.40092    -0.59209    -0.32569    -0.00024    -0.00852
  largest force 36.9 meV/Å
point 4
DAV:  10    -0.976755163515E+03    0.93874E-07   -0.23197E-05  7125   0.232E-02
   1 F= -.97675516E+03 E0= -.97675516E+03  d E =-.711377E-15
  in kB       6.04857     7.50049    -0.68812    -0.32219    -0.00801    -0.00254
  largest force 15.1 meV/Å
point 5
DAV:   9    -0.976755594192E+03    0.28548E-05   -0.68029E-06  5145   0.248E-02
   1 F= -.97675559E+03 E0= -.97675559E+03  d E =-.643802E-14
  in kB       6.04465     7.58843    -0.58637    -0.36358    -0.00256    -0.00989
  largest force 15.9 meV/Å
point 6
DAV:   8    -0.976755860016E+03   -0.18996E-05   -0.14113E-05  6075   0.193E-02
   1 F= -.97675586E+03 E0= -.97675586E+03  d E =-.158101E-13
  in kB       5.97714     7.52383    -0.62234    -0.34581     0.00057     0.00221
  largest force 12.6 meV/Å
point 7
DAV:   8    -0.976755782295E+03    0.24987E-05   -0.15041E-05  6225   0.210E-02
   1 F= -.97675578E+03 E0= -.97675578E+03  d E =-.682855E-13
  in kB       5.98603     7.54055    -0.59043    -0.32254    -0.01618    -0.01303
  largest force 15.7 meV/Å
point 8
DAV:  12    -0.976755673294E+03    0.14959E-05   -0.99141E-07  3555   0.990E-03
   1 F= -.97675567E+03 E0= -.97675567E+03  d E =-.140167E-12
  in kB       6.10739     7.66196    -0.59105    -0.30134    -0.01271    -0.01081
  largest force 15.7 meV/Å
point 9
DAV:  12    -0.976755892181E+03   -0.87202E-06   -0.80305E-07  3690   0.109E-02
   1 F= -.97675589E+03 E0= -.97675589E+03  d E =-.144210E-12
  in kB       6.04982     7.63287    -0.59933    -0.33384     0.00245    -0.00223
  largest force 13.3 meV/Å
```

The last point's cell, positions and forces are:

```
  volume of cell :     1938.55
      direct lattice vectors                 reciprocal lattice vectors
    11.939586332 -0.016328321 -0.002581985     0.083691864 -0.046159139 -0.000026198
     5.824266459 10.560070292 -0.001654227     0.000129406  0.094624967 -0.000002769
     0.005053495  0.000442711 15.363615259     0.000014079  0.000002431  0.065088842

 POSITION                                       TOTAL-FORCE (eV/Angst)
 -----------------------------------------------------------------------------------
      0.61364      0.51778      5.03200        -0.004603      0.002363      0.005478
      9.76851      1.43872      6.51028         0.006085      0.010574      0.000982
      6.24354      3.09961      6.51706        -0.002043     -0.003257      0.000097
      0.60901      0.52658      7.99688         0.011761     -0.004965     -0.003774
     11.99027      2.12673      6.50691         0.002428     -0.000131      0.005073
      7.06060      9.35647      6.51843         0.001064     -0.003626     -0.003538
     16.22190     10.33635      8.45355         0.002151     -0.002858      0.002372
     16.22545     10.33018      4.56633        -0.002595      0.002477      0.001914
      3.22790      5.48377      8.40446        -0.000559      0.001886      0.000441
      3.22572      5.48379      4.62705        -0.000870      0.001599     -0.000660
      5.73291      0.00068      8.45538        -0.001330     -0.000863      0.000531
      5.73043      0.00112      4.57490         0.001349     -0.001582      0.000067
      9.22479      4.91010     12.26305        -0.000998     -0.000046      0.000748
      9.26652      4.90226      8.41849        -0.002440     -0.001316      0.000099
      3.22209      5.57335      0.75966         0.000673      0.000044     -0.001365
      3.22644      5.57363     12.27227        -0.000940      0.000026     -0.002200
     11.53854     10.53642      0.75952        -0.000364      0.001414     -0.000312
     11.54263     10.53653     12.26742        -0.000500      0.001754     -0.000226
      9.26511      4.90235      4.60947        -0.001164     -0.000083      0.000315
      9.22073      4.90975      0.76555        -0.000265      0.000675     -0.000831
     13.06426     10.29558      2.65231         0.000969      0.002554     -0.000918
      2.46449      4.19841      6.51627        -0.001729     -0.005056     -0.000079
      8.37304      6.16934     14.19631        -0.001666     -0.000083      0.000007
      8.37522      6.17251     10.32976         0.000974      0.001290     -0.000009
      2.74997      4.10687      2.69167         0.000711     -0.001316      0.000598
     13.06563     10.25212      6.51244         0.001323      0.000971      0.000180
     14.00990      7.52510      4.60880        -0.001745     -0.000149     -0.000767
     14.01194      7.52514      8.41750        -0.002716     -0.000302      0.000791
      5.47480      6.03523      8.31673         0.001250      0.002202      0.001882
      5.50501      5.93389     12.23344        -0.000238     -0.000020      0.000330
      8.28572      2.82868      4.68099        -0.000025      0.000237      0.000601
      8.28784      2.82837      8.34782        -0.001116      0.001039     -0.000522
     11.57393      5.04086      4.49356         0.000053     -0.000862      0.002067
     11.57547      5.03954      8.53297         0.000590     -0.000133     -0.002454
     10.22219      8.65833      8.45336        -0.003826      0.000890     -0.000516
     10.17652      8.64994     12.29324        -0.000055     -0.000071      0.000889
      4.51679      1.93081      4.72925        -0.000330     -0.000394     -0.000492
      4.51834      1.93002      8.30451        -0.000445     -0.000243     -0.001591
     13.06759     10.29577     10.37405         0.001063      0.002760      0.000735
      2.72034      4.14121     14.19786        -0.000987     -0.000116     -0.000077
      8.71094      6.32260      6.51428         0.000139      0.000976     -0.000126
      8.37215      6.17249      2.69914         0.000834      0.000947     -0.000003
      2.75312      4.10725     10.34031         0.000435     -0.001383      0.000011
     13.04141     10.30286     14.19498         0.000268     -0.000003     -0.000186
     14.03746      7.59499     12.26282        -0.000707     -0.000373     -0.000928
     14.03332      7.59484      0.76319        -0.000497     -0.000269      0.001267
      5.50072      5.93364      0.79716        -0.000040      0.000307     -0.000151
      5.47250      6.03637      4.71266         0.002243      0.000925     -0.001552
      8.24217      2.82637     12.22257        -0.000339      0.000304     -0.000180
      8.23791      2.82612      0.80740        -0.000069      0.000575     -0.000362
     11.54001      5.06382     12.28484        -0.000553      0.000067     -0.000491
     11.53591      5.06407      0.74288        -0.000664      0.000036      0.000353
     10.17211      8.65005      0.73414         0.000174      0.000002     -0.000577
     10.21946      8.65905      4.57508        -0.002340     -0.000510      0.000130
      4.50448      1.93241     12.21475        -0.000078     -0.000062     -0.000391
      4.50031      1.93219      0.81754         0.000251      0.000012     -0.000070
     11.82855      7.26283     10.38378         0.000379     -0.000363      0.000666
     11.76060      7.12385      6.51354         0.000091     -0.000522     -0.000034
     11.82513      7.26407      2.64335         0.000482     -0.001209     -0.000754
     11.85656      7.24540     14.19535         0.000092     -0.000064     -0.000017
      6.07038      3.70520     10.19268         0.000397     -0.001514     -0.001822
     16.35937      8.37298      6.51286        -0.002690     -0.001237      0.000997
      6.06681      3.70543      2.83839         0.002206     -0.001686     -0.000526
      6.05916      3.67194     14.19733         0.001087     -0.002241     -0.001118
 -----------------------------------------------------------------------------------
    total drift:                               -0.004231     -0.008256     -0.001207
```

The levels, in eV, are:

```
on the mesh  k = 0.0000 0.5000 0.0000  highest filled 1.2413  lowest empty 2.3246
on the mesh  k = 0.0000 0.0000 0.0000  highest filled 1.2340  lowest empty 1.8961
at an edge   k = 0.0000 0.5000 0.0000  highest filled 1.2413  lowest empty 2.3246
at an edge   k = 0.0000 0.0000 0.0000  highest filled 1.2340  lowest empty 1.8961
```

The gap is 1.8961 − 1.2413 = 0.6548 eV.

At a misfit of +2.0% the points were:

```
point 1
DAV:  19    -0.976769808929E+03    0.54920E-06   -0.39584E-06  4500   0.135E-02
   1 F= -.97676981E+03 E0= -.97676981E+03  d E =-.103575E-10
  in kB      -5.77087    -7.31449    -0.14055     0.44903     0.00961    -0.01105
  largest force 63.9 meV/Å
point 2
DAV:  12    -0.976777358201E+03    0.20176E-06   -0.62984E-06  4665   0.160E-02
   1 F= -.97677736E+03 E0= -.97677736E+03  d E =-.802025E-32
  in kB      -5.95430    -7.66559    -0.69546     0.36218    -0.02162     0.00404
  largest force 33.2 meV/Å
point 3
DAV:  10    -0.976778266907E+03   -0.17243E-05   -0.30012E-05  6570   0.174E-02
   1 F= -.97677827E+03 E0= -.97677827E+03  d E =-.157076E-30
  in kB      -5.68949    -7.60282    -0.56501     0.46907     0.00136    -0.01158
  largest force 20.6 meV/Å
point 4
DAV:   8    -0.976778626503E+03    0.54115E-06   -0.24581E-05  6915   0.268E-02
   1 F= -.97677863E+03 E0= -.97677863E+03  d E =-.140540E-29
  in kB      -5.58611    -7.53657    -0.54441     0.49956    -0.00366     0.00027
  largest force 11.6 meV/Å
point 5
DAV:  10    -0.976779060671E+03   -0.60989E-06   -0.27528E-05  6060   0.157E-02
   1 F= -.97677906E+03 E0= -.97677906E+03  d E =-.146471E-28
  in kB      -5.53337    -7.49485    -0.53703     0.49291    -0.00061    -0.00344
  largest force 17.3 meV/Å
point 6
DAV:  10    -0.976779141502E+03    0.14903E-05   -0.84132E-06  5205   0.160E-02
   1 F= -.97677914E+03 E0= -.97677914E+03  d E =-.219820E-28
  in kB      -5.54429    -7.50305    -0.55736     0.46520    -0.01129    -0.00744
  largest force 12.1 meV/Å
point 7
DAV:   8    -0.976779084579E+03    0.65738E-06   -0.14252E-05  5865   0.176E-02
   1 F= -.97677908E+03 E0= -.97677908E+03  d E =-.307880E-28
  in kB      -5.56706    -7.51112    -0.56138     0.47466    -0.00978     0.01222
  largest force 25.3 meV/Å
point 8
DAV:   8    -0.976779241396E+03   -0.12403E-05   -0.92180E-06  5280   0.183E-02
   1 F= -.97677924E+03 E0= -.97677924E+03  d E =-.344384E-28
  in kB      -5.51930    -7.48791    -0.53969     0.47814    -0.00927    -0.00364
  largest force 9.2 meV/Å
```

The last point's cell, positions and forces are:

```
  volume of cell :     2077.81
      direct lattice vectors                 reciprocal lattice vectors
    12.426916473 -0.016994716 -0.001664277     0.080409831 -0.044348976 -0.000031766
     6.061991808 10.991093991 -0.001018780     0.000124331  0.090914180 -0.000004916
     0.006453775  0.000813175 15.201064077     0.000008812  0.000001238  0.065784865

 POSITION                                       TOTAL-FORCE (eV/Angst)
 -----------------------------------------------------------------------------------
      0.41955      0.42065      4.98825        -0.000284     -0.002463     -0.003776
     10.18723      1.53602      6.43234        -0.000423     -0.001607     -0.000849
      6.79225      2.68717      6.45001        -0.007385     -0.004694      0.002821
      0.42556      0.42500      7.87858        -0.000325      0.000661     -0.002496
     12.47135      2.11942      6.43074         0.000197     -0.001128     -0.002778
      7.11753      9.64235      6.43455        -0.000733      0.000075      0.000738
     16.74953     10.71904      8.32148        -0.000689      0.000410     -0.000183
     16.74022     10.71405      4.55791        -0.002153     -0.000552     -0.000386
      3.30830      5.66926      8.30600         0.002514      0.001447     -0.000652
      3.30540      5.66690      4.59111        -0.001432      0.002322     -0.000962
     12.17022     10.94521      8.37352         0.001560     -0.001894     -0.001527
     12.16810     10.94502      4.52166         0.000559     -0.000096     -0.001644
      9.49852      5.27953     12.14135         0.001698     -0.001293      0.003214
      9.62322      5.19121      8.34296         0.002165     -0.000746      0.001146
      3.33287      5.70856      0.76282        -0.001216      0.003181      0.001199
      3.33835      5.70979     12.13435        -0.000740      0.001563     -0.000397
     12.14404     10.97109      0.76141        -0.001125      0.001830     -0.002641
     12.14994     10.97193     12.13327        -0.001018      0.000235     -0.003120
      9.62123      5.19217      4.55097         0.001166      0.001287      0.000812
      9.49315      5.27895      0.75257         0.000552      0.001214      0.002682
     13.67260     10.60621      2.62184         0.000048     -0.000090     -0.000170
      2.59334      4.31621      6.44997        -0.000106      0.000733      0.000264
      8.55505      6.49616     14.04780         0.000123      0.000634      0.000021
      8.61926      6.46765     10.17997        -0.000125     -0.000011     -0.000116
      2.89020      4.23718      2.68432        -0.000017      0.000153      0.000312
     13.71031     10.77004      6.44657         0.000346     -0.000416     -0.000179
     14.51690      7.69989      4.59712         0.000389      0.000333     -0.000886
     14.51903      7.70181      8.29553         0.000979      0.000437     -0.000242
      5.52463      6.33964      8.26060         0.000480     -0.000449     -0.000081
      5.61922      6.11728     12.09149         0.000125     -0.000173      0.000514
      8.70211      3.07643      4.58462        -0.000066     -0.000021      0.000950
      8.70524      3.07542      8.30836         0.001124     -0.000608      0.000997
     11.94734      5.32286      4.41596         0.000202      0.000269     -0.000008
     11.94945      5.32199      8.47758         0.000423     -0.000358     -0.000484
     10.79659      9.05052      8.32929        -0.000132     -0.000219     -0.000353
     10.75565      9.08459     12.15512        -0.000049     -0.000028     -0.000482
      4.94337      1.92749      4.64320         0.000991      0.000063      0.001648
      4.94541      1.92777      8.25412         0.000145     -0.000020      0.001557
     13.67690     10.60626     10.27125         0.000341     -0.000461     -0.000096
      2.87038      4.25861     14.04914        -0.000345     -0.000229      0.000208
      9.07780      6.62192      6.44767         0.000315     -0.000180      0.000015
      8.61485      6.46710      2.71468        -0.000130      0.000128     -0.000009
      2.89443      4.23909     10.21293         0.000454     -0.000147      0.000095
     13.64110     10.64482     14.04758         0.000111      0.000143     -0.000108
     14.60086      7.73045     12.12314         0.000144     -0.000246     -0.000544
     14.59584      7.72951      0.77006         0.000120     -0.000182     -0.000746
      5.61375      6.11615      0.80430         0.000071     -0.000004      0.000128
      5.52212      6.33644      4.63524         0.000012      0.000600     -0.000543
      8.51975      3.17748     12.08874         0.000058      0.000033      0.001099
      8.51471      3.17670      0.80475        -0.000067      0.000201      0.000690
     11.83375      5.46642     12.17146         0.000005     -0.000087     -0.000230
     11.82837      5.46587      0.72283        -0.000144      0.000173      0.000042
     10.74990      9.08370      0.74018        -0.000352      0.000028     -0.000739
     10.79485      9.05019      4.56647        -0.000301      0.000301     -0.000345
      4.94367      1.99545     12.06334         0.000168     -0.000028      0.001181
      4.93777      1.99460      0.83229         0.000065      0.000020      0.001458
     12.35622      7.60673     10.26793         0.000568     -0.000117      0.000303
     12.21050      7.34078      6.44721         0.000367      0.000593      0.000235
     12.35241      7.60677      2.62607         0.000381     -0.000132      0.000345
     12.39164      7.62189     14.04764         0.000537      0.000118      0.000147
      6.34039      3.94932     10.01734         0.000454      0.000475      0.000870
     16.87519      8.67479      6.44330        -0.000703     -0.001267      0.000520
      6.33604      3.94774      2.87730         0.000238      0.000067      0.000766
      6.30332      3.89856     14.04797        -0.000139      0.000220      0.000794
 -----------------------------------------------------------------------------------
    total drift:                               -0.027570     -0.005032     -0.007900
```

The levels, in eV, are:

```
on the mesh  k = 0.0000 0.5000 0.0000  highest filled 0.8337  lowest empty 1.9877
on the mesh  k = 0.0000 0.0000 0.0000  highest filled 0.8233  lowest empty 1.6573
at an edge   k = 0.0000 0.5000 0.0000  highest filled 0.8337  lowest empty 1.9877
at an edge   k = 0.0000 0.0000 0.0000  highest filled 0.8234  lowest empty 1.6573
```

The gap is 1.6573 − 0.8337 = 0.8236 eV.

The stress that the unstrained cell keeps does work on any strain, which would favour one sign. So the strain energy is the energy less V₀ σ₀:ε, where ε is the whole strain of the relaxed cell. Together, the points are:

| misfit (%) | energy (meV/atom) | strain energy (meV/atom) | from the elastic tensor (meV/atom) | mean tension in the plane (GPa) | strain along the normal (%) | space group | gap (eV) |
| --- | --- | --- | --- | --- | --- | --- | --- |
| -2.0 | 2.80 | 2.76 | 2.62 | -0.729 | 0.62 | P1 | 0.655 |
| 0.0 | 0.00 | 0.00 | 0.00 | 0.000 | 0.00 | P1 | 0.750 |
| 2.0 | 2.44 | 2.48 | 2.62 | 0.609 | -0.45 | P1 | 0.824 |

The elastic tensor gives this plane a biaxial modulus M of 33.5 GPa, an energy of M e² per volume, and a strain along the normal of -0.26 e. The strain energies depart from that as the response stops being linear.

A strain can split a band edge or change which band it is, so the gap's slope is given for each side, from the unstrained point and the nearest other. For each 1% by which the misfit rises it is +48 meV when squeezed and +37 meV when stretched.

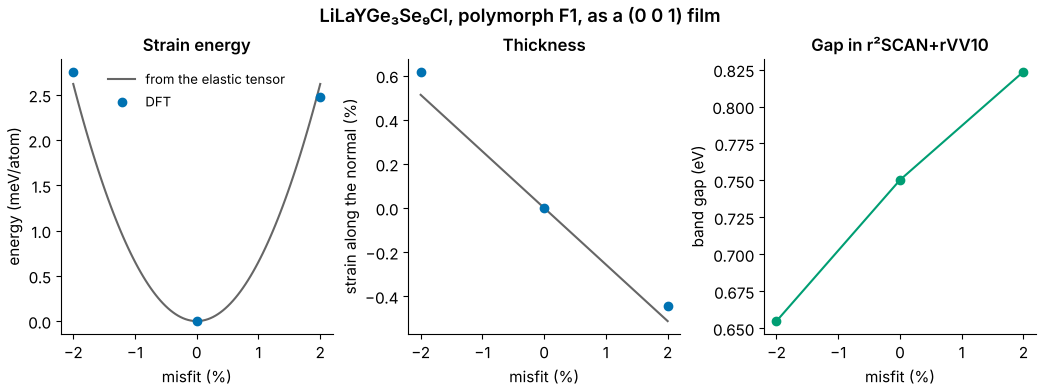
The strain energy of polymorph F1 when its (0 0 1) plane is stretched or squeezed equally in all directions (left), and its strain along the normal (middle) and its gap in DFT (right). The grey lines are what the elastic tensor predicts.

### How far to trust it

The error bars are those of the fits, and leave out the functional's error and the effect of temperature. These runs follow this polymorph alone, in its own cell and symmetry, so they would miss most transitions. These gaps are those of r²SCAN+rVV10, which are usually too small, so their changes mean more than their sizes.

## Ideal strength of LiLaYGe3Se9Cl, polymorph F1

The ideal strength is the highest stress that a perfect crystal bears before it gives way. A real one fails at its flaws far sooner, but the ideal strength sets the limit, and shows which bonds go first and whether shear or tension is the easier way to fail.

This polymorph has several orderings, and the values are for one of them: F1-1, 64 atoms in P1, standing for 84% of the weight at 300 K.

The settings and the unstrained structure are those of the elastic constants: VASP with plane waves up to 600 eV and r²SCAN+rVV10, in a cell of 64 atoms with a 2×2×2 k-mesh. There is no spin polarisation or spin–orbit coupling. A load is applied in steps, each to the last one's relaxed cell. One strain is imposed, and the other five and the atoms relax until those stresses match the unstrained cell's, to forces under 10 meV/Å, or 20 after eight points. A relaxation starts from a guess in the open learned potential PET-OMat, where that stays near the start. That guess could break a bond too soon, so where the stress falls by over 3% straight after its highest, the step is done again without it. A load ends once its stress has fallen by about 2% from its highest, or after twelve steps or 1,200 core-hours, or at a step that doesn't settle. So only the first peak is found, which may be a slip or a change of structure rather than a fracture. The first pull is across the most widely spaced planes. The shear slides the most widely spaced planes along their shortest repeat, in one sense only. The cell keeps whatever symmetry the load leaves it, so a weaker way of failing that breaks that symmetry, or needs a larger cell, would be missed. The numbers of k-points and of points in the Fourier grids stay as they were, so along a stretch the k-mesh gets finer and the grids coarser.

For each point the listings have VASP's last cycle, its energy in eV and its stress, and then the largest force. The stress is in kbar, in the order xx, yy, zz, xy, yz, zx, and is positive in compression. In the tables it is multiplied by −0.1 and resolved on the load. It is the true stress, and the strain is the engineering one. Normal stresses first have the finite basis's offset taken off, which is 0.047 GPa, with tension positive, times the unstrained volume over the cell's own. The unstrained cell keeps a stress of -0.002 -0.007 0.011 0.000 0.000 0.000 GPa, with tension positive and in the order xx, yy, zz, yz, xz, xy. Indices are the conventional cell's, and Cartesian directions refer to the frame that has x along a and z along c. The unstrained cell's last point was:

```
DAV:  14    -0.976935228804E+03   -0.14951E-06   -0.17224E-07  3285   0.476E-03
   1 F= -.97693523E+03 E0= -.97693523E+03  d E =-.812568E-40
  in kB      -0.45463    -0.40582    -0.58213     0.00447    -0.00480    -0.00317
```

Gaps are followed on the k-mesh alone, whose points are in the calculated cell's reciprocal vectors, so the true one may be smaller.

The levels, in eV, are:

```
on the mesh  k = 0.0000 0.5000 0.0000  highest filled 1.0361  lowest empty 2.1681
on the mesh  k = 0.0000 0.0000 0.0000  highest filled 1.0254  lowest empty 1.7864
```

The gap is 1.7864 − 1.0361 = 0.7503 eV.

### The pull along [0 0 1]

In Cartesian axes the pull is along (0.00, 0.00, 1.00). Each step adds a strain of 4% to the last cell.

Step 1:

```
point 1
DAV:  18    -0.976090304898E+03   -0.22035E-05   -0.10187E-06  4005   0.998E-03
   1 F= -.97609030E+03 E0= -.97609030E+03  d E =-.506045E-34
  in kB      -9.35908   -10.17665   -32.45123     0.75267    -0.00652    -0.00979
  largest force 355.5 meV/Å
point 2
DAV:  18    -0.976334697705E+03   -0.15105E-05   -0.21247E-06  4275   0.968E-03
   1 F= -.97633470E+03 E0= -.97633470E+03  d E =-.216059E-38
  in kB      -0.17508    -0.03454   -23.01949    -0.14516     0.00269    -0.01488
  largest force 74.8 meV/Å
point 3
DAV:  16    -0.976343458369E+03   -0.19053E-05   -0.10856E-06  4005   0.960E-03
   1 F= -.97634346E+03 E0= -.97634346E+03  d E =-.271100E-35
  in kB      -0.47498    -0.30140   -23.07755    -0.06376    -0.00655     0.00627
  largest force 35.9 meV/Å
point 4
DAV:  15    -0.976345746904E+03    0.13939E-05   -0.15584E-06  3960   0.130E-02
   1 F= -.97634575E+03 E0= -.97634575E+03  d E =-.247569E-37
  in kB      -0.54324    -0.82190   -23.04865     0.14077    -0.00569    -0.00659
  largest force 47.0 meV/Å
point 5
DAV:  12    -0.976347319261E+03   -0.22740E-05   -0.48729E-06  4725   0.163E-02
   1 F= -.97634732E+03 E0= -.97634732E+03  d E =-.117235E-36
  in kB      -0.52689    -0.45323   -22.92670    -0.01647    -0.00416    -0.01744
  largest force 31.8 meV/Å
point 6
DAV:  10    -0.976348567581E+03    0.10221E-05   -0.29027E-06  4230   0.186E-02
   1 F= -.97634857E+03 E0= -.97634857E+03  d E =-.382339E-35
  in kB      -0.39579    -0.29688   -22.84618    -0.00258     0.00225    -0.00887
  largest force 20.9 meV/Å
point 7
DAV:  10    -0.976348601876E+03    0.12871E-05   -0.27837E-05  7005   0.231E-02
   1 F= -.97634860E+03 E0= -.97634860E+03  d E =-.120389E-35
  in kB      -0.39745    -0.36731   -22.83285     0.01216    -0.01802    -0.00012
  largest force 17.4 meV/Å
point 8
DAV:   8    -0.976348790837E+03   -0.31665E-06   -0.21746E-05  6510   0.232E-02
   1 F= -.97634879E+03 E0= -.97634879E+03  d E =-.104668E-35
  in kB      -0.46393    -0.40845   -22.92837    -0.00177     0.00130    -0.00675
  largest force 16.8 meV/Å
point 9
DAV:   9    -0.976348932051E+03    0.36084E-06   -0.57794E-06  4965   0.233E-02
   1 F= -.97634893E+03 E0= -.97634893E+03  d E =-.208462E-35
  in kB      -0.47687    -0.44028   -22.93210     0.00918     0.00311    -0.00590
  largest force 25.4 meV/Å
point 10
DAV:   9    -0.976348817299E+03    0.20527E-05   -0.45286E-06  4815   0.155E-02
   1 F= -.97634882E+03 E0= -.97634882E+03  d E =-.427849E-35
  in kB      -0.42482    -0.37876   -22.83320     0.01873     0.00486    -0.00729
  largest force 18.7 meV/Å
```

The last point's cell, positions and forces are:

```
  volume of cell :     2044.25
      direct lattice vectors                 reciprocal lattice vectors
    12.073146946  0.017135593 -0.003676126     0.082893701 -0.045980834 -0.000021897
     5.919167922 10.671007066 -0.003036122    -0.000133110  0.093785704  0.000004647
     0.003761216 -0.000781544 15.880012878     0.000019164  0.000007287  0.062972237

 POSITION                                       TOTAL-FORCE (eV/Angst)
 -----------------------------------------------------------------------------------
      0.49340      0.51279      5.27897        -0.002092     -0.000282     -0.001058
      9.80350      1.46788      6.71185         0.001660      0.006398      0.008682
      6.33473      3.21626      6.71861        -0.009426      0.008356      0.009182
      0.48135      0.51367      8.19910        -0.002828      0.002783      0.007099
     12.03872      2.18953      6.73096         0.001440      0.001266      0.003098
      7.06353      9.44062      6.74123         0.001169     -0.004249     -0.002522
     16.33512     10.44290      8.63742        -0.001800      0.003092      0.007599
     16.34776     10.43801      4.81522        -0.000916      0.005426     -0.004777
      3.26806      5.50001      8.67579        -0.001514      0.000749     -0.002483
      3.26799      5.49681      4.79518        -0.002367      0.003033      0.000781
     11.76067     10.67797      8.73577        -0.004436     -0.001010     -0.004424
     11.75946     10.67541      4.72827        -0.006034      0.001099     -0.003233
      9.32726      5.01857     12.67300         0.001623     -0.000377     -0.001708
      9.38960      5.00061      8.70441        -0.002665     -0.005456     -0.006387
      3.27843      5.59423      0.79057         0.001129      0.002430     -0.001333
      3.28156      5.59447     12.67899         0.000933      0.002084     -0.001397
     11.74675     10.65854      0.78605        -0.002077      0.002822     -0.004301
     11.74931     10.65845     12.67909        -0.000721      0.002042     -0.005040
      9.38946      5.00156      4.76039        -0.000579     -0.002971     -0.001073
      9.32452      5.01873      0.79229         0.000501     -0.001199     -0.001405
     13.22945     10.35023      2.73882         0.000344     -0.005741      0.002047
      2.49410      4.23626      6.73679        -0.002802     -0.006452     -0.000999
      8.46556      6.23470     14.67301         0.000682      0.001399      0.000047
      8.48063      6.23985     10.67155        -0.000789      0.001353      0.000951
      2.86368      4.13781      2.79363        -0.016151      0.009364     -0.001161
     13.23198     10.33042      6.72993         0.002067     -0.002612      0.000944
     14.16697      7.57013      4.78266         0.000909      0.004036     -0.000395
     14.16606      7.57233      8.68087         0.001099      0.003658     -0.000402
      5.51525      6.06662      8.57001         0.002942     -0.000802     -0.003155
      5.56459      5.96867     12.63713        -0.000763      0.001030      0.000069
      8.37212      2.94225      4.84039         0.000369      0.001748      0.001732
      8.36883      2.94430      8.61231         0.004178      0.003658     -0.000442
     11.70234      5.17685      4.62880         0.001337     -0.003640      0.001131
     11.70250      5.17695      8.83689         0.000904     -0.003237     -0.002774
     10.42066      8.76977      8.72934         0.000048      0.000532     -0.003704
     10.37594      8.77012     12.70528        -0.002449      0.001469     -0.000071
      4.68632      1.97503      4.86766         0.002220      0.000402      0.003084
      4.69033      1.97812      8.58545         0.001611     -0.000626      0.006571
     13.23117     10.35175     10.72544         0.000835     -0.007387     -0.001041
      2.83303      4.17962     14.67463        -0.001086      0.000629     -0.000530
      8.88548      6.40847      6.73222        -0.001695     -0.000361      0.001100
      8.47841      6.23987      2.79403        -0.000152      0.001478     -0.000699
      2.86142      4.14059     10.67587        -0.008571      0.005096      0.001281
     13.20651     10.35976     14.67229         0.001540     -0.001132      0.000312
     14.18239      7.63218     12.67472         0.002285      0.001481      0.000176
     14.17879      7.63161      0.79289         0.002818      0.001819     -0.005106
      5.56140      5.96995      0.82637        -0.001013      0.000244     -0.000427
      5.51648      6.05831      4.90331         0.004557     -0.001611      0.001602
      8.31609      2.94220     12.62942         0.004159     -0.001129      0.002080
      8.31305      2.94236      0.83074         0.004430     -0.000664     -0.001964
     11.64550      5.22501     12.69753         0.000505     -0.002901     -0.000085
     11.64270      5.22547      0.76890         0.000101     -0.003269     -0.001889
     10.37227      8.77101      0.76147        -0.001583      0.001015      0.000104
     10.41801      8.76860      4.73861        -0.000131      0.000274     -0.000671
      4.67750      1.98775     12.62128        -0.000417     -0.001675      0.003751
      4.67452      1.98789      0.83898         0.000124     -0.002175     -0.000471
     11.98692      7.39089     10.73080         0.005160     -0.003302      0.000261
     11.91453      7.21371      6.73279         0.003271      0.000803      0.000660
     11.98290      7.39122      2.73534         0.007308     -0.005384      0.001406
     12.01177      7.37034     14.67324         0.000121     -0.001411      0.000466
      6.17494      3.79322     10.54071         0.003605      0.000742     -0.006021
     16.50109      8.44510      6.73115        -0.000794     -0.014084      0.000257
      6.17216      3.79359      2.91883         0.006106      0.001563      0.006256
      6.16007      3.76257     14.67068         0.001759     -0.000238      0.000415
 -----------------------------------------------------------------------------------
    total drift:                               -0.018167      0.016048     -0.009989
```

The levels, in eV, are:

```
on the mesh  k = 0.0000 0.5000 0.0000  highest filled 0.7085  lowest empty 1.6795
on the mesh  k = 0.0000 0.0000 0.0000  highest filled 0.7007  lowest empty 1.2609
```

The gap is 1.2609 − 0.7085 = 0.5524 eV.

Step 2:

```
point 1
DAV:  18    -0.974753610886E+03   -0.86198E-06   -0.16657E-06  4260   0.113E-02
   1 F= -.97475361E+03 E0= -.97475361E+03  d E =-.905842E-18
  in kB       0.32388     0.45827   -37.75411    -0.24985     0.01830    -0.02415
  largest force 159.2 meV/Å
point 2
DAV:  19    -0.974779883411E+03   -0.11185E-05   -0.12197E-06  3825   0.995E-03
   1 F= -.97477988E+03 E0= -.97477988E+03  d E =-.222986E-20
  in kB      -0.69438    -0.59746   -39.00046    -0.03779    -0.01004    -0.07614
  largest force 97.2 meV/Å
point 3
DAV:  11    -0.974779808094E+03   -0.25581E-05   -0.11093E-05  5415   0.207E-02
   1 F= -.97477981E+03 E0= -.97477981E+03  d E =-.814462E-21
  in kB      -0.50135    -0.52969   -39.07599     0.02305    -0.00880     0.13776
  largest force 96.2 meV/Å
point 4
DAV:  12    -0.974783247401E+03   -0.20457E-05   -0.15934E-06  3960   0.133E-02
   1 F= -.97478325E+03 E0= -.97478325E+03  d E =-.344603E-20
  in kB      -0.30844    -0.31151   -38.95345     0.03279    -0.00115    -0.03802
  largest force 48.1 meV/Å
point 5
DAV:  11    -0.974784829185E+03   -0.94322E-06   -0.16712E-06  3960   0.114E-02
   1 F= -.97478483E+03 E0= -.97478483E+03  d E =-.229177E-20
  in kB      -0.42565    -0.34074   -38.89571    -0.01244    -0.00139    -0.03007
  largest force 30.0 meV/Å
point 6
DAV:   9    -0.974783635421E+03    0.12278E-05   -0.14276E-05  5925   0.179E-02
   1 F= -.97478364E+03 E0= -.97478364E+03  d E =-.348576E-20
  in kB      -0.51911    -0.44466   -38.92972    -0.01405    -0.00416     0.00839
  largest force 27.0 meV/Å
point 7
DAV:   9    -0.974785047725E+03    0.70667E-06   -0.29199E-06  4245   0.303E-02
   1 F= -.97478505E+03 E0= -.97478505E+03  d E =-.940113E-21
  in kB      -0.50038    -0.44430   -39.01452    -0.00388    -0.00582    -0.00920
  largest force 9.5 meV/Å
point 8
DAV:   9    -0.974784779772E+03    0.82020E-06   -0.22911E-05  6225   0.243E-02
   1 F= -.97478478E+03 E0= -.97478478E+03  d E =-.618137E-21
  in kB      -0.31171    -0.28141   -38.84135     0.03048    -0.00384     0.00473
  largest force 25.1 meV/Å
point 9
DAV:  13    -0.974784147956E+03   -0.99269E-06   -0.15072E-06  3960   0.139E-02
   1 F= -.97478415E+03 E0= -.97478415E+03  d E =-.432060E-21
  in kB      -0.41552    -0.41540   -38.96453     0.02112    -0.00577    -0.00178
  largest force 22.7 meV/Å
point 10
DAV:  12    -0.974785154936E+03   -0.19472E-05   -0.17195E-06  4155   0.116E-02
   1 F= -.97478515E+03 E0= -.97478515E+03  d E =-.602587E-21
  in kB      -0.46110    -0.40340   -38.92959    -0.00104    -0.00032    -0.00716
  largest force 9.3 meV/Å
```

The last point's cell, positions and forces are:

```
  volume of cell :     2069.89
      direct lattice vectors                 reciprocal lattice vectors
    11.907535979  0.076641869 -0.001540030     0.084282952 -0.047002178 -0.000036960
     5.890894982 10.563384751 -0.001970569    -0.000611508  0.095007648  0.000004112
     0.006868274 -0.000670515 16.515213283     0.000007786  0.000006953  0.060550229

 POSITION                                       TOTAL-FORCE (eV/Angst)
 -----------------------------------------------------------------------------------
      0.51869      0.52244      5.52717         0.001883     -0.000057     -0.001460
      9.62561      1.48062      6.97401         0.003150     -0.000970     -0.001203
      6.20313      3.36154      7.00889        -0.007896     -0.003060     -0.000333
      0.52126      0.54335      8.44658         0.003379      0.003533      0.006991
     11.84513      2.25661      6.97351        -0.003358      0.000244      0.008666
      7.04898      9.33654      6.99308        -0.002299      0.000734      0.002727
     16.20242     10.38732      8.91501        -0.004265     -0.002325      0.000498
     16.19335     10.37185      5.06794        -0.001584     -0.001140     -0.001515
      3.26447      5.48376      9.05532         0.002465      0.004222     -0.000554
      3.26114      5.48288      4.95714         0.002120      0.003569      0.001537
     11.61453     10.59229      9.05740         0.000116     -0.000937     -0.000786
     11.61156     10.59378      4.95358        -0.000047     -0.000780      0.000309
      9.26308      4.95007     13.18144         0.000629     -0.001371      0.000719
      9.32298      4.91974      9.07564        -0.000312     -0.001843     -0.000184
      3.27285      5.58731      0.81431        -0.000177      0.001983     -0.000694
      3.27918      5.58688     13.19827        -0.000445      0.002719      0.000205
     11.57264     10.59508      0.82151        -0.002296      0.000329      0.000570
     11.57877     10.59415     13.18818        -0.002252      0.000709     -0.000545
      9.32091      4.92303      4.93351         0.000302     -0.001161     -0.000435
      9.25723      4.95108      0.82915         0.000680     -0.001224     -0.000643
     13.01182     10.29274      2.84598         0.000298      0.000578     -0.001682
     14.18497      4.53234      7.00684         0.000414     -0.000954     -0.000312
      8.46156      6.16155     15.26316        -0.000215      0.000511     -0.000149
      8.44749      6.15254     11.11212        -0.000118      0.000776     -0.000068
      2.87094      4.15987      2.90058        -0.001150     -0.002039     -0.002290
     13.08368     10.29211      7.00380        -0.001514      0.001232     -0.000223
     14.01406      7.61315      4.93550         0.000846     -0.001294     -0.001609
     14.02013      7.61583      9.07613         0.002116     -0.001240     -0.000846
      5.52958      5.92486      8.84781        -0.003088      0.001503     -0.000086
      5.56842      5.91867     13.13386         0.000316     -0.000430      0.000332
      8.23062      2.91089      5.05695        -0.000701      0.002214     -0.000684
      8.23644      2.90675      8.94881        -0.000125      0.001723     -0.001490
     11.62364      5.10606      4.70737        -0.001538      0.000025     -0.000245
     11.62646      5.10064      9.30054        -0.000441     -0.001011     -0.000423
     10.36505      8.62675      9.01758         0.001616      0.000094     -0.000452
     10.21510      8.70203     13.20305         0.002216      0.000321     -0.000628
      4.57968      2.01197      5.05946        -0.000850     -0.000498     -0.000893
      4.58103      2.00942      8.95512        -0.000486     -0.000411      0.000663
     13.01702     10.29196     11.16298         0.001252     -0.000400     -0.000612
      2.86389      4.20548     15.26395         0.000139     -0.001425     -0.000447
      8.93503      6.29055      7.00591         0.001105      0.002248      0.000037
      8.44272      6.15472      2.89869        -0.001137      0.000436      0.000187
      2.87550      4.16069     11.11269        -0.000232     -0.002058     -0.001092
     12.98574     10.27665     15.26233         0.002332     -0.000880     -0.000131
     13.97917      7.65884     13.20821         0.001492     -0.000748     -0.000268
     13.97325      7.65945      0.80165         0.001197     -0.000178     -0.000472
      5.56205      5.92015      0.87512         0.000075     -0.000419     -0.000532
      5.52561      5.93238      5.15375        -0.004117     -0.002865      0.001057
      8.22482      2.89116     13.15049         0.001159      0.000853     -0.000116
      8.21863      2.89234      0.85980         0.000789      0.001055     -0.000232
     11.56857      5.21015     13.21765        -0.000157      0.000137     -0.000180
     11.56262      5.21156      0.79272        -0.000458      0.000232     -0.000173
     10.20810      8.70355      0.80648         0.002756      0.001014      0.000898
     10.36237      8.62845      4.99474         0.000564     -0.000298      0.000502
      4.58502      2.05692     13.15880         0.000879     -0.000620      0.000022
      4.57859      2.05777      0.85253         0.001200     -0.000961     -0.000297
     11.82958      7.36320     11.17965         0.001624      0.000772      0.000156
     11.92774      6.99863      7.00572         0.000356      0.000050      0.000184
     11.82359      7.36646      2.82995         0.000214      0.001621     -0.000743
     11.81165      7.33845     15.26258         0.000513      0.000819      0.000283
      6.12284      3.74361     10.99828         0.000451     -0.001494     -0.000092
     16.32455      8.39959      7.00116        -0.000112      0.000303      0.000992
      6.11609      3.74594      3.01097         0.000609     -0.001706     -0.001190
      6.11970      3.76028     15.26276         0.000119      0.000235     -0.000527
 -----------------------------------------------------------------------------------
    total drift:                                0.002907      0.001445      0.002182
```

The levels, in eV, are:

```
on the mesh  k = 0.5000 0.0000 0.5000  highest filled 0.4753  lowest empty 1.7992
on the mesh  k = 0.0000 0.0000 0.0000  highest filled 0.4681  lowest empty 0.8711
```

The gap is 0.8711 − 0.4753 = 0.3958 eV.

Step 3:

```
point 1
DAV:  18    -0.972482900633E+03   -0.19153E-05   -0.79452E-07  4020   0.808E-03
   1 F= -.97248290E+03 E0= -.97248290E+03  d E =-.893044E-05
  in kB      -0.08310     0.27313   -49.57465    -0.29507     0.03439    -0.01784
  largest force 93.2 meV/Å
point 2
DAV:  16    -0.972496359139E+03   -0.24532E-05   -0.93494E-06  5055   0.112E-02
   1 F= -.97249636E+03 E0= -.97249636E+03  d E =-.140856E-05
  in kB      -0.69327    -0.49906   -50.94933     0.12645    -0.00979    -0.00856
  largest force 54.3 meV/Å
point 3
DAV:  11    -0.972502215507E+03   -0.36437E-06   -0.10003E-05  5325   0.176E-02
   1 F= -.97250222E+03 E0= -.97250221E+03  d E =-.110003E-05
  in kB      -0.48232    -0.41833   -50.74905    -0.02957    -0.00971    -0.00829
  largest force 21.9 meV/Å
point 4
DAV:  11    -0.972502075733E+03   -0.38633E-06   -0.13938E-06  3960   0.121E-02
   1 F= -.97250208E+03 E0= -.97250208E+03  d E =-.131651E-05
  in kB      -0.37775    -0.33122   -50.66929     0.01445    -0.01032    -0.00643
  largest force 19.0 meV/Å
point 5
DAV:  10    -0.972502749907E+03    0.26885E-06   -0.90876E-06  5370   0.151E-02
   1 F= -.97250275E+03 E0= -.97250275E+03  d E =-.131564E-05
  in kB      -0.43110    -0.37663   -50.69217     0.01671    -0.00577    -0.01291
  largest force 27.2 meV/Å
point 6
DAV:   8    -0.972502398523E+03    0.25790E-05   -0.16684E-05  5865   0.199E-02
   1 F= -.97250240E+03 E0= -.97250240E+03  d E =-.119988E-05
  in kB      -0.38409    -0.33465   -50.66849     0.01262    -0.01095    -0.00925
  largest force 18.5 meV/Å
point 7
DAV:   8    -0.972502761660E+03   -0.55983E-06   -0.14028E-06  3915   0.124E-02
   1 F= -.97250276E+03 E0= -.97250276E+03  d E =-.113354E-05
  in kB      -0.52082    -0.45832   -50.77675     0.00038    -0.01463    -0.00545
  largest force 11.1 meV/Å
point 8
DAV:   7    -0.972502765126E+03   -0.11587E-05   -0.58543E-06  4320   0.198E-02
   1 F= -.97250277E+03 E0= -.97250276E+03  d E =-.127618E-05
  in kB      -0.44892    -0.38096   -50.70975    -0.00516    -0.00894    -0.00737
  largest force 11.2 meV/Å
point 9
DAV:   9    -0.972502626694E+03   -0.20602E-05   -0.24283E-06  4095   0.167E-02
   1 F= -.97250263E+03 E0= -.97250263E+03  d E =-.138689E-05
  in kB      -0.38201    -0.32782   -50.67859     0.00056    -0.00331    -0.01228
  largest force 9.6 meV/Å
```

The last point's cell, positions and forces are:

```
  volume of cell :     2089.89
      direct lattice vectors                 reciprocal lattice vectors
    11.733705727  0.105515726 -0.002352787     0.085655534 -0.047925505 -0.000027323
     5.831385315 10.422226512 -0.001848115    -0.000867186  0.096433991 -0.000001565
     0.005663402  0.000329735 17.175821503     0.000011640  0.000003811  0.058221374

 POSITION                                       TOTAL-FORCE (eV/Angst)
 -----------------------------------------------------------------------------------
      0.55752      0.53127      5.81840         0.001747     -0.000032      0.000410
      9.48387      1.44768      7.25783        -0.002272      0.001658     -0.009173
      6.08951      3.50189      7.27699         0.000244     -0.002181     -0.005675
      0.56233      0.53668      8.72160        -0.003267      0.000905      0.003110
     11.67700      2.29152      7.26481         0.000279     -0.001002      0.003292
      7.00597      9.18573      7.27123        -0.001194      0.000608      0.001279
     16.00938     10.26797      9.18369        -0.001132     -0.000450      0.000175
     16.00338     10.25928      5.36052        -0.000104      0.000229      0.000986
      3.24544      5.45144      9.44655         0.002931      0.003481     -0.001048
      3.24211      5.44644      5.12687         0.002095      0.003692      0.001381
     11.38360     10.46926      9.43259        -0.001153     -0.000425      0.000653
     11.38221     10.46890      5.13869        -0.000966      0.000307      0.000419
      9.18882      4.82446     13.70267        -0.000850     -0.000509      0.000205
      9.24851      4.79770      9.42684        -0.002104      0.000288     -0.000717
      3.27088      5.57283      0.83603        -0.002350      0.001832      0.000252
      3.27602      5.57411     13.73653        -0.001420      0.000876      0.000621
      5.52467      0.05124      0.84604        -0.003656      0.001672      0.001363
      5.52926      0.05171     13.72738        -0.004302      0.001037     -0.000874
      9.24746      4.80045      5.13922        -0.003883      0.003351      0.001455
      9.18397      4.82452      0.86523        -0.001291     -0.000076      0.001501
     12.74141     10.19256      2.94770         0.001994     -0.000044     -0.000839
     13.97116      4.67184      7.28630        -0.001539     -0.000198      0.000620
      8.46145      6.02753     15.87332        -0.000576      0.000693      0.000042
      8.43332      6.01559     11.56823        -0.000107      0.000898     -0.000081
      2.87702      4.17259      3.00797        -0.000231     -0.001314      0.000231
     12.78040     10.07412      7.28259         0.000528     -0.000820      0.000354
     13.81197      7.59630      5.09178         0.001056     -0.000434     -0.000745
     13.81387      7.60023      9.47628         0.000699     -0.000531      0.000630
      5.51839      5.83697      9.19605         0.000472     -0.000813     -0.000731
      5.57247      5.84538     13.66000         0.000556      0.000414     -0.000053
      8.08071      2.83813      5.26909         0.001771     -0.001130      0.000803
      8.08139      2.83702      9.29342         0.000091      0.000178      0.000118
     11.53475      5.05716      4.88275         0.000832     -0.001933     -0.000421
     11.53608      5.05379      9.68418         0.000932     -0.001169      0.000345
     10.17892      8.48255      9.41204        -0.000045     -0.000377      0.000100
     10.02780      8.56457     13.74518         0.001516      0.000929      0.000381
      4.46502      2.05481      5.25279        -0.000252     -0.000136      0.000298
      4.46554      2.05416      9.32269         0.000529      0.000408     -0.001213
     12.74457     10.19050     11.62092         0.002027     -0.000204      0.000469
      2.87361      4.24136     15.87424        -0.000519     -0.001091     -0.000283
      8.90613      6.12446      7.28414         0.000141      0.000317      0.000919
      8.42745      6.01558      3.00226        -0.000181      0.000708     -0.000267
      2.88083      4.17557     11.56408        -0.000480     -0.001744      0.000193
     12.72454     10.15670     15.87281         0.003831     -0.000567     -0.000120
     13.75314      7.64059     13.74399         0.000724      0.000655     -0.000165
     13.74928      7.64024      0.82474         0.000959      0.000700      0.000074
      5.56734      5.84491      0.91099         0.000889      0.000287     -0.000065
      5.51590      5.83232      5.37453         0.000221     -0.000865      0.000333
      8.10768      2.79477     13.68541         0.000570     -0.000355     -0.000007
      8.10350      2.79437      0.88333         0.000599     -0.000366     -0.000241
     11.48044      5.13643     13.74360         0.000110     -0.000771      0.000173
     11.47562      5.13652      0.82634         0.000198     -0.000799     -0.000038
     10.02261      8.56460      0.82545         0.001452      0.000829     -0.000227
     10.17732      8.48263      5.15725        -0.000090     -0.000176     -0.000026
      4.47905      2.10503     13.70760         0.000093     -0.000529      0.000437
      4.47340      2.10412      0.86285         0.000288     -0.000838     -0.000217
     11.62295      7.27760     11.64779        -0.000025      0.000703      0.000547
     11.80040      6.98142      7.28455        -0.001525      0.001019     -0.000500
     11.62024      7.27936      2.92094         0.000541      0.000267     -0.000780
     11.61016      7.23597     15.87299         0.001613     -0.001294     -0.000048
      6.06171      3.68233     11.46766         0.001172     -0.001271     -0.000120
     16.10716      8.27166      7.27923         0.000468     -0.000855      0.000517
      6.05679      3.68059      3.10037         0.000981     -0.001283      0.000007
      6.06341      3.72237     15.87298         0.000368     -0.002356     -0.000017
 -----------------------------------------------------------------------------------
    total drift:                                0.007908     -0.018867     -0.034833
```

The levels, in eV, are:

```
on the mesh  k = 0.5000 0.5000 0.0000  highest filled 0.4312  lowest empty 0.8320
on the mesh  k = 0.0000 0.0000 0.0000  highest filled 0.3520  lowest empty 0.6011
```

The gap is 0.6011 − 0.4312 = 0.1699 eV.

Step 4:

```
point 1
DAV:  15    -0.969344779008E+03    0.17625E-06   -0.13659E-06  3960   0.121E-02
   1 F= -.96934478E+03 E0= -.96934430E+03  d E =-.954666E-03
  in kB      -9.63756   -10.20346   -69.98663     0.41874     0.00675    -0.02251
  largest force 349.0 meV/Å
point 2
DAV:  18    -0.969652860785E+03   -0.23314E-05   -0.62732E-06  5025   0.134E-02
   1 F= -.96965286E+03 E0= -.96965045E+03  d E =-.482091E-02
  in kB      -1.28047    -1.47113   -60.74516     0.06933     0.02157    -0.00886
  largest force 129.2 meV/Å
point 3
DAV:  16    -0.969694571748E+03   -0.15172E-05   -0.45839E-06  4650   0.127E-02
   1 F= -.96969457E+03 E0= -.96969203E+03  d E =-.508974E-02
  in kB      -0.00634    -0.33562   -58.17460    -0.01500    -0.05694     0.03742
  largest force 131.4 meV/Å
point 4
DAV:  18    -0.969736355164E+03   -0.12227E-05   -0.11538E-06  3990   0.941E-03
   1 F= -.96973636E+03 E0= -.96973413E+03  d E =-.444893E-02
  in kB       0.10517    -0.50164   -56.75159     0.06780     0.05964    -0.02868
  largest force 231.8 meV/Å
point 5
DAV:  12    -0.969781878587E+03   -0.28371E-05   -0.10489E-05  5520   0.146E-02
   1 F= -.96978188E+03 E0= -.96978063E+03  d E =-.250653E-02
  in kB      -0.19498    -0.77743   -56.04068     0.06921     0.07798    -0.07161
  largest force 287.2 meV/Å
point 6
DAV:  12    -0.969842828739E+03   -0.83492E-06   -0.29527E-06  4275   0.119E-02
   1 F= -.96984283E+03 E0= -.96984269E+03  d E =-.273780E-03
  in kB      -0.63936    -0.59086   -55.86843    -0.22177     0.05002    -0.06290
  largest force 213.4 meV/Å
point 7
DAV:  12    -0.969883856398E+03   -0.31390E-05   -0.32571E-06  4305   0.113E-02
   1 F= -.96988386E+03 E0= -.96988379E+03  d E =-.123321E-03
  in kB      -0.86129    -0.14541   -55.52379    -0.14190     0.01519    -0.03856
  largest force 165.2 meV/Å
point 8
DAV:  18    -0.969920713755E+03    0.28567E-05   -0.15008E-06  3960   0.132E-02
   1 F= -.96992071E+03 E0= -.96992066E+03  d E =-.103469E-03
  in kB      -1.21744    -0.40985   -54.63885    -0.11414     0.04659    -0.01365
  largest force 245.4 meV/Å
point 9
DAV:  22    -0.969916690843E+03    0.22310E-06   -0.19282E-06  3960   0.103E-02
   1 F= -.96991669E+03 E0= -.96991669E+03  d E =-.288767E-05
  in kB      -1.61409    -1.61012   -53.25617    -0.97278    -0.27787     0.25108
  largest force 534.9 meV/Å
point 10
DAV:  16    -0.969949874266E+03    0.76063E-06   -0.53961E-06  4905   0.160E-02
   1 F= -.96994987E+03 E0= -.96994984E+03  d E =-.672971E-04
  in kB      -0.63888    -0.60349   -54.10758     0.02049     0.10567    -0.04691
  largest force 172.1 meV/Å
point 11
DAV:   9    -0.969974506087E+03   -0.12321E-06   -0.23704E-05  5505   0.200E-02
   1 F= -.96997451E+03 E0= -.96997449E+03  d E =-.262306E-04
  in kB      -0.57786    -0.60495   -53.23511    -0.05964     0.02461     0.00322
  largest force 246.2 meV/Å
point 12
DAV:  17    -0.970012750876E+03   -0.27133E-05   -0.38136E-06  4380   0.990E-03
   1 F= -.97001275E+03 E0= -.97001275E+03  d E =-.577937E-05
  in kB      -0.22071    -0.13525   -51.78222    -0.21560    -0.07399    -0.00615
  largest force 320.7 meV/Å
point 13
DAV:  15    -0.970059035168E+03    0.17388E-05   -0.20725E-06  4155   0.127E-02
   1 F= -.97005904E+03 E0= -.97005903E+03  d E =-.573239E-06
  in kB       0.08804     0.63698   -50.36927    -0.41675    -0.21278    -0.09669
  largest force 438.3 meV/Å
point 14
DAV:  18    -0.970087937433E+03   -0.11949E-05   -0.12811E-05  5655   0.142E-02
   1 F= -.97008794E+03 E0= -.97008794E+03  d E =-.988139E-07
  in kB       0.73741     1.39340   -48.26140    -0.57022    -0.81797     0.19889
  largest force 1077.7 meV/Å
point 15
DAV:  17    -0.970087950493E+03   -0.14013E-05   -0.13941E-06  4020   0.106E-02
   1 F= -.97008795E+03 E0= -.97008795E+03  d E =-.987774E-07
  in kB       0.71007     1.36655   -48.28908    -0.57031    -0.81776     0.19782
  largest force 1078.0 meV/Å
point 16
DAV:  18    -0.970269052519E+03    0.24923E-05   -0.23721E-06  4185   0.104E-02
   1 F= -.97026905E+03 E0= -.97026905E+03  d E =-.269208E-07
  in kB      -0.19710     0.13116   -48.81399    -0.05370    -0.07190    -0.24166
  largest force 210.0 meV/Å
point 17
DAV:  17    -0.970398347632E+03    0.10018E-05   -0.25214E-06  4290   0.127E-02
   1 F= -.97039835E+03 E0= -.97039835E+03  d E =-.634642E-09
  in kB      -0.55542    -0.77044   -47.15053    -0.08126     0.43042    -0.33190
  largest force 274.1 meV/Å
point 18
DAV:  18    -0.970495894706E+03   -0.30647E-05   -0.12044E-06  3960   0.120E-02
   1 F= -.97049589E+03 E0= -.97049589E+03  d E =-.199207E-11
  in kB      -0.49261    -1.11930   -45.50061    -0.02262     0.54104    -0.23399
  largest force 416.3 meV/Å
point 19
DAV:  22    -0.970602625942E+03    0.11382E-05   -0.69466E-07  3570   0.935E-03
   1 F= -.97060263E+03 E0= -.97060263E+03  d E =-.377108E-16
  in kB       0.36819    -0.10526   -43.77574     0.19073     0.35597    -0.02192
  largest force 448.1 meV/Å
point 20
DAV:  15    -0.970710681773E+03   -0.26043E-05   -0.38870E-06  4200   0.180E-02
   1 F= -.97071068E+03 E0= -.97071068E+03  d E =-.118252E-11
  in kB       0.70766     0.08716   -41.81806    -0.09437     0.07719     0.33900
  largest force 557.8 meV/Å
```

The last point's cell, positions and forces are:

```
  volume of cell :     2124.07
      direct lattice vectors                 reciprocal lattice vectors
    11.644353583  0.103265791 -0.112021024     0.086320815 -0.048662364  0.001115316
     5.786211916 10.264251865  0.010967019    -0.000874696  0.097919302 -0.000656660
    -0.164097725  0.118327377 17.863223601     0.000541858 -0.000365281  0.055988335

 POSITION                                       TOTAL-FORCE (eV/Angst)
 -----------------------------------------------------------------------------------
      0.68427      0.42539      6.14276         0.010869      0.008322     -0.007153
      9.50088      1.34295      7.18038         0.020415      0.009001     -0.004544
      5.88786      3.41875      7.16964         0.119488     -0.018912     -0.083378
      0.45232      0.44965      9.01083        -0.061819     -0.012547      0.006956
     11.72075      2.27050      7.42355         0.019504     -0.019635     -0.028485
      6.88124      8.90328      7.65827        -0.028831      0.000192      0.037722
     15.67827     10.14358      9.22167        -0.039265     -0.021444     -0.085973
     16.00841     10.02289      5.45348         0.061173      0.005901     -0.037943
      3.10665      5.66222     10.19731         0.017597     -0.029229      0.003177
      3.24544      5.40915      5.04618         0.022016     -0.140216     -0.037509
      5.09628      0.15064     10.43869        -0.421070     -0.065091      0.110906
     11.27992     10.28708      5.31237        -0.211198      0.117840     -0.502584
      9.02002      4.79274     14.45657        -0.262312      0.352365     -0.004808
      9.13047      4.49107      8.76030        -0.010408      0.056548     -0.124164
      3.28609      5.53989      0.88973         0.001818     -0.073855     -0.042547
      3.13467      5.67843     14.43003        -0.060762     -0.015621     -0.027548
     11.23689     10.31521      0.87799         0.016295     -0.007259     -0.085624
      5.29289      0.18086     14.48958         0.033429     -0.053988      0.038866
      9.26324      4.64391      4.88412        -0.055866      0.113785      0.189906
      9.15694      4.68629      0.83202        -0.010649      0.010624     -0.107905
     12.58304     10.18321      2.95307         0.031416     -0.021894      0.051052
     14.04555      5.43296      7.53553        -0.006721     -0.038539      0.051985
      8.27045      6.03485     16.65543         0.079951     -0.095194     -0.115682
      8.34529      6.01123     12.52799         0.148792     -0.171591      0.215113
      2.91314      4.08196      2.98603        -0.009519     -0.003937      0.005311
     12.57676      9.84995      7.18767         0.347221     -0.079339      0.292179
     13.73453      7.51942      4.88870         0.010687      0.085341     -0.046725
     13.30638      7.57661     10.09273        -0.098133      0.072909     -0.007680
      5.36353      6.05701      9.90931         0.001625      0.037577     -0.004739
      5.42180      5.98101     14.32122         0.033601      0.026048      0.034690
      8.15581      2.67382      5.16444        -0.000107     -0.021780     -0.014639
      7.63967      2.90865      9.24888        -0.150248     -0.023905      0.036916
     11.54166      5.03666      4.94136        -0.022752     -0.016663     -0.010164
     11.08402      5.18737      9.63057         0.098331      0.130078      0.126293
      9.91828      8.42651      9.86099         0.119673      0.191479      0.161812
      9.74802      8.54386     14.42015        -0.031457      0.002470      0.037474
      4.41803      2.06845      5.42701         0.035833     -0.080548     -0.083082
      4.36817      2.20988      9.95321         0.050502     -0.042296      0.084536
     12.37351     10.03504     12.25240         0.101415      0.016658      0.316928
      2.70003      4.38520     16.56913         0.010827     -0.048273      0.029541
      8.70624      6.01081      7.00088         0.046126     -0.046567     -0.199822
      8.37876      5.88256      2.93493        -0.002589      0.008551      0.041004
      2.78155      4.29483     12.21646        -0.002629      0.018730      0.077483
     12.45334     10.11808     16.57492         0.009223      0.015468      0.047167
     13.41103      7.65835     14.28393         0.040127      0.012516      0.055585
     13.65446      7.58165      0.80786         0.026842      0.007362      0.016444
      5.57885      5.77840      0.97864         0.009620      0.000556     -0.001757
      5.50599      5.67718      5.50389         0.000591     -0.009294     -0.010127
      7.87108      2.79897     14.43424        -0.040442     -0.070365     -0.061976
      8.05429      2.66615      0.84141         0.034282     -0.005147      0.019003
     11.30925      5.05905     14.49514         0.088506     -0.014601     -0.032860
     11.45069      4.99850      0.85540        -0.002934     -0.019847      0.006896
      9.91809      8.41056      0.79403        -0.026581     -0.000342     -0.005306
      9.94593      8.40138      5.06963        -0.026625     -0.029028     -0.053468
      4.31089      2.24797     14.29900        -0.019500      0.035192     -0.003721
      4.37256      2.08053      0.79568        -0.012616      0.001538     -0.005125
     11.17064      7.11774     12.31600         0.015806     -0.007624     -0.033566
     11.54239      7.05062      7.25595         0.020026     -0.037472     -0.067456
     11.51180      7.18183      2.90886         0.012716      0.002504     -0.054995
     11.39075      7.20364     16.56282        -0.040644     -0.014958     -0.024416
      6.01043      3.90575     12.15464        -0.060624      0.012511     -0.039377
     15.82326      8.04388      7.39336         0.014818      0.025517      0.000398
      6.02014      3.48216      3.09330        -0.005565     -0.023797     -0.029509
      5.85012      3.81906     16.56830         0.010701      0.003216     -0.008987
 -----------------------------------------------------------------------------------
    total drift:                                0.005017      0.007142      0.005849
```

The levels, in eV, are:

```
on the mesh  k = 0.5000 0.5000 0.5000  highest filled 0.3283  lowest empty 1.0701
on the mesh  k = 0.0000 0.0000 0.0000  highest filled 0.2763  lowest empty 0.7326
```

The gap is 0.7326 − 0.3283 = 0.4043 eV.

The table follows the longest of each kind of bond that the unstrained crystal has, which are the contacts within 1.2 times an atom's nearest distance and under 1 Å longer than the sum of the covalent radii, or else under 1.1 times that sum, counting only a cation's distances to anions. Together, the steps are:

| strain (%) | stress (GPa) | energy (meV/atom) | volume (Å³/atom) | space group | gap on the mesh (eV) | longest Ge–Se (Å) | longest La–Cl (Å) | longest La–Se (Å) | longest Li–Cl (Å) | longest Li–Se (Å) | longest Y–Se (Å) |
| --- | --- | --- | --- | --- | --- | --- | --- | --- | --- | --- | --- |
| 0.00 | 0.011 | 0.00 | 31.345 | P1 | 0.750 | 2.476 | 2.827 | 3.423 | 2.634 | 3.162 | 3.272 |
| 4.00 | 2.237 | 9.16 | 31.941 | P1 | 0.552 | 2.512 | 2.823 | 3.380 | 2.640 | 3.689 | 3.219 |
| 8.16 | 3.847 | 33.59 | 32.342 | P1 | 0.396 | 2.560 | 2.820 | 3.354 | 2.644 | 3.765 | 3.164 |
| 12.49 | 5.023 | 69.26 | 32.654 | P1 | 0.170 | 2.614 | 2.823 | 3.329 | 2.601 | 3.945 | 3.126 |
| 16.99 | 4.137 | 97.26 | 33.189 | P1 | 0.404 | 4.138 | 2.873 | 3.720 | 2.533 | 3.938 | 3.382 |

At step 4 the atoms were still moving when the relaxation stopped, with a force of 558 meV/Å, so that row is no relaxed state. In the relaxed steps the other five stresses stay within 0.006 GPa of the unstrained cell's. The first step's rise in stress over its strain is 55.6 GPa, where the elastic tensor, calculated separately, gives 64.9 for a very small one. The work of a step is the mean of stress times volume at its two ends, times its logarithmic strain, summed over the components. Up to step 3 that comes to 68.1 meV per atom, against a rise in energy of 69.3.

The stress was at its highest in the last relaxed step, and the next step did not settle, so that stress, 5.02 GPa at a strain of 12.5%, is only a lower bound on this path's strength. By the last relaxed step a new bond has formed, Y–Se, from 4.07 Å at rest to 3.17, so the structure is rearranging and not only stretching. A contact that was no bond at rest counts as a new one once it comes from beyond 1.25 to within 1.15 times its atom's nearest distance at rest, or from beyond 1.5 to within 1.2, if it is then under 1 Å longer than the sum of the covalent radii.

### The shear on (0 0 −1) along [1 0 0]

In Cartesian axes the plane's normal is (0.00, 0.00, -1.00), and the side that it faces slides along (1.00, 0.00, 0.00). Each step adds a strain of 5.3% to the last cell.

Step 1:

```
point 1
DAV:  19    -0.976725193607E+03   -0.17189E-06   -0.80073E-07  3960   0.104E-02
   1 F= -.97672519E+03 E0= -.97672519E+03  d E =-.678694E-44
  in kB      -0.46072    -0.14993    -0.69983    -0.04728     0.11986     4.88268
  largest force 83.1 meV/Å
point 2
DAV:  16    -0.976736986393E+03   -0.30751E-05   -0.52865E-06  4845   0.934E-03
   1 F= -.97673699E+03 E0= -.97673699E+03  d E =-.103158E-38
  in kB      -0.61931    -0.65721    -0.72577     0.15564    -0.00232     6.04706
  largest force 80.7 meV/Å
point 3
DAV:  11    -0.976742531956E+03   -0.76097E-06   -0.87811E-06  4815   0.158E-02
   1 F= -.97674253E+03 E0= -.97674253E+03  d E =-.896492E-39
  in kB      -0.42213    -0.33923    -0.52927     0.01866    -0.01294     5.72843
  largest force 24.7 meV/Å
point 4
DAV:  11    -0.976742252025E+03   -0.85419E-06   -0.63826E-06  5055   0.149E-02
   1 F= -.97674225E+03 E0= -.97674225E+03  d E =-.114095E-38
  in kB      -0.41030    -0.33050    -0.57169    -0.04026    -0.02031     5.61107
  largest force 24.9 meV/Å
point 5
DAV:   8    -0.976743129984E+03   -0.19652E-05   -0.11910E-05  5190   0.184E-02
   1 F= -.97674313E+03 E0= -.97674313E+03  d E =-.112750E-37
  in kB      -0.56651    -0.51965    -0.69093     0.02306    -0.01926     5.67584
  largest force 28.1 meV/Å
point 6
DAV:  11    -0.976734145654E+03    0.14385E-07   -0.29526E-05  7080   0.263E-02
   1 F= -.97673415E+03 E0= -.97673415E+03  d E =-.531037E-34
  in kB      -0.62688    -0.68419    -0.62980     0.23081    -0.01574     5.99518
  largest force 102.2 meV/Å
point 7
DAV:  11    -0.976743483773E+03    0.98822E-06   -0.12122E-05  5880   0.193E-02
   1 F= -.97674348E+03 E0= -.97674348E+03  d E =-.986773E-37
  in kB      -0.44953    -0.38259    -0.55096     0.03916    -0.00442     5.75091
  largest force 21.7 meV/Å
point 8
DAV:   9    -0.976743596231E+03    0.23955E-05   -0.18198E-05  5850   0.144E-02
   1 F= -.97674360E+03 E0= -.97674360E+03  d E =-.381959E-37
  in kB      -0.40577    -0.36660    -0.53421     0.01242    -0.01200     5.70289
  largest force 12.4 meV/Å
point 9
DAV:   8    -0.976743585305E+03   -0.28527E-05   -0.23361E-06  4320   0.122E-02
   1 F= -.97674359E+03 E0= -.97674359E+03  d E =-.396904E-37
  in kB      -0.50034    -0.45754    -0.63966     0.00732    -0.01143     5.68107
  largest force 15.8 meV/Å
```

The last point's cell, positions and forces are:

```
  volume of cell :     2008.36
      direct lattice vectors                 reciprocal lattice vectors
    12.207716448 -0.017693425 -0.001757448     0.081850495 -0.045201969  0.004218414
     5.954152676 10.778560662 -0.032755816     0.000134400  0.092703340  0.000269016
    -0.809812229 -0.043083555 15.251245733     0.000009721  0.000193895  0.065569478

 POSITION                                       TOTAL-FORCE (eV/Angst)
 -----------------------------------------------------------------------------------
      0.23260      0.48442      5.28284        -0.006272     -0.005288      0.006153
      9.67362      1.49331      6.61095         0.013566     -0.001776     -0.007816
      6.21557      2.81189      6.41879         0.000037     -0.002355     -0.004073
      0.09626      0.39499      8.20624        -0.001956     -0.001488     -0.002484
     11.94088      2.10219      6.77804         0.001946      0.001648     -0.001885
      6.73216      9.46263      6.68864        -0.000143      0.000539      0.000478
     16.06495     10.47854      8.48533        -0.001317     -0.000874      0.000689
     16.24954     10.57170      4.68145         0.000763     -0.001276     -0.002151
      2.79399      5.51728      8.26107        -0.001952     -0.000531     -0.000712
      3.04936      5.57014      4.53340        -0.000598     -0.000003     -0.000085
     11.45443     10.74198      8.34232        -0.001343     -0.001475      0.000452
     11.64675     10.73127      4.47748        -0.000829     -0.001017     -0.002286
      8.72381      5.07183     12.15254         0.001209     -0.000622     -0.000322
      9.00079      5.05857      8.32819         0.000619     -0.000689     -0.000464
      3.23812      5.63913      0.67884         0.001589      0.003169      0.001306
      2.62640      5.58718     12.09627         0.000523      0.001278     -0.001211
     11.82751     10.75326      0.70521         0.001323     -0.000095     -0.001644
     11.23411     10.72190     12.12249         0.001247     -0.000066      0.000436
      9.22181      5.02935      4.53657         0.001362     -0.001001      0.000385
      9.33782      5.09153      0.72931         0.001311     -0.000228      0.000139
     13.24905     10.40793      2.65011        -0.000347      0.000353      0.000314
      2.21709      4.20073      6.33651        -0.000267      0.000520      0.000611
      7.72489      6.30039     14.03336         0.000010      0.000009      0.000351
      7.93550      6.29417     10.17019        -0.000721     -0.000417      0.000359
      2.71061      4.16658      2.58057        -0.000514      0.000235      0.000493
     13.07428     10.49385      6.47943        -0.002080     -0.000079     -0.000190
     14.01730      7.58500      4.62022        -0.000207      0.000188      0.000175
     13.86123      7.57318      8.36008        -0.000477      0.000079      0.000248
      5.03539      6.12234      8.23126         0.000070      0.001244      0.001504
      4.90513      5.98447     12.05961         0.000073      0.000536      0.000467
      8.26799      2.93723      4.62160         0.000530     -0.000477     -0.000566
      8.08613      2.94503      8.32831        -0.000768      0.000007     -0.000653
     11.53745      5.14950      4.45397        -0.000155      0.000666      0.000158
     11.32128      5.19689      8.47681         0.000076      0.000624     -0.000189
     10.09804      8.84961      8.27410        -0.001767      0.001135      0.000484
      9.84692      8.83991     12.07599        -0.000412      0.000211      0.001061
      4.52126      1.91786      4.52791        -0.000792      0.000924      0.002574
      4.31136      1.90503      8.11608        -0.001003      0.001687      0.001772
     12.86449     10.43253     10.32316        -0.000310     -0.000899     -0.000084
      2.05053      4.14326     13.98429        -0.001102      0.001232      0.000463
      8.55411      6.46724      6.37913        -0.000718     -0.000201      0.000219
      8.39512      6.33494      2.62926        -0.000667      0.000131      0.000430
      2.25688      4.11175     10.15095         0.001660     -0.000029      0.000670
     12.61850     10.42275     14.11515         0.000141      0.000561      0.000066
     13.70700      7.61729     12.22831        -0.000445      0.000851     -0.000469
     14.28398      7.64704      0.82579         0.000026      0.000365     -0.000440
      5.51484      6.04806      0.71940        -0.000003     -0.000181      0.000422
      5.25861      6.24050      4.62225        -0.000360      0.000652     -0.000164
      7.75167      2.97267     12.15773        -0.000232      0.000024      0.000110
      8.33536      3.01107      0.82871         0.000087     -0.000124      0.000158
     11.04942      5.24200     12.18121         0.000272      0.000449     -0.000348
     11.66497      5.25311      0.71154        -0.000101      0.000358      0.000425
     10.43678      8.87411      0.61020         0.000293     -0.000309      0.000719
     10.26352      8.85048      4.45419        -0.000274      0.000432      0.000023
      4.09656      1.92073     11.98002         0.000062      0.000747      0.000314
      4.70680      1.96947      0.69820        -0.000291      0.001012      0.000823
     11.59034      7.43101     10.27540         0.000660      0.000444      0.000118
     11.65064      7.23507      6.43437        -0.000140     -0.001157      0.000235
     11.93728      7.41645      2.59852        -0.000157      0.000577      0.000261
     11.39156      7.40080     14.06456         0.000118     -0.000552      0.000093
      5.68812      3.77955     10.02958        -0.000603     -0.000093      0.000970
     16.27825      8.51478      6.53953        -0.000090     -0.000604      0.001132
      6.05397      3.87226      2.80181         0.000141      0.000459     -0.000175
      5.43705      3.75706     14.03447        -0.000297      0.000565      0.000150
 -----------------------------------------------------------------------------------
    total drift:                               -0.002845     -0.001081     -0.007687
```

The levels, in eV, are:

```
on the mesh  k = 0.0000 0.5000 0.0000  highest filled 1.0360  lowest empty 2.1659
on the mesh  k = 0.0000 0.0000 0.0000  highest filled 1.0252  lowest empty 1.7853
```

The gap is 1.7853 − 1.0360 = 0.7493 eV.

Step 2:

```
point 1
DAV:  17    -0.976175234531E+03   -0.31307E-05   -0.26269E-06  4335   0.113E-02
   1 F= -.97617523E+03 E0= -.97617523E+03  d E =-.235620E-36
  in kB      -0.30282    -0.34130    -0.80907    -0.12886     0.04420    10.45171
  largest force 65.1 meV/Å
point 2
DAV:  17    -0.976182694519E+03   -0.26711E-06   -0.10019E-06  3960   0.112E-02
   1 F= -.97618269E+03 E0= -.97618269E+03  d E =-.153592E-30
  in kB      -0.40296    -0.52255    -0.64077     0.03838    -0.03064    11.18579
  largest force 38.8 meV/Å
point 3
DAV:  11    -0.976185901891E+03   -0.49989E-06   -0.53470E-06  4500   0.145E-02
   1 F= -.97618590E+03 E0= -.97618590E+03  d E =-.440515E-27
  in kB      -0.45193    -0.41402    -0.56143     0.02721    -0.02709    10.97544
  largest force 13.6 meV/Å
point 4
DAV:  12    -0.976186337843E+03   -0.15955E-05   -0.13413E-06  3960   0.116E-02
   1 F= -.97618634E+03 E0= -.97618634E+03  d E =-.199679E-24
  in kB      -0.40874    -0.34397    -0.54293     0.01843    -0.02078    10.78445
  largest force 20.0 meV/Å
point 5
DAV:  18    -0.976186341285E+03   -0.31583E-05   -0.23140E-06  4335   0.106E-02
   1 F= -.97618634E+03 E0= -.97618634E+03  d E =-.217467E-33
  in kB      -0.43321    -0.38007    -0.57613     0.02114    -0.02525    10.78675
  largest force 18.4 meV/Å
point 6
DAV:  11    -0.976186316591E+03    0.56135E-06   -0.13800E-05  5235   0.184E-02
   1 F= -.97618632E+03 E0= -.97618632E+03  d E =-.681616E-33
  in kB      -0.36247    -0.39022    -0.55913     0.00987    -0.02135    10.90511
  largest force 20.8 meV/Å
point 7
DAV:   9    -0.976186724514E+03    0.59790E-06   -0.31254E-06  4275   0.179E-02
   1 F= -.97618672E+03 E0= -.97618672E+03  d E =-.855378E-31
  in kB      -0.41134    -0.41935    -0.58090     0.01480    -0.02052    10.84588
  largest force 19.6 meV/Å
point 8
DAV:   9    -0.976186801723E+03    0.23696E-05   -0.75955E-06  5205   0.129E-02
   1 F= -.97618680E+03 E0= -.97618680E+03  d E =-.444032E-29
  in kB      -0.46817    -0.41896    -0.59955     0.01823    -0.01595    10.79793
  largest force 19.0 meV/Å
point 9
DAV:   8    -0.976186867175E+03   -0.50475E-06   -0.54675E-06  4875   0.156E-02
   1 F= -.97618687E+03 E0= -.97618687E+03  d E =-.349057E-28
  in kB      -0.45252    -0.41026    -0.58979    -0.00077    -0.00684    10.83422
  largest force 8.1 meV/Å
```

The last point's cell, positions and forces are:

```
  volume of cell :     2012.03
      direct lattice vectors                 reciprocal lattice vectors
    12.265932974 -0.011367861 -0.001750483     0.081485959 -0.045171950  0.008466271
     5.989911021 10.792252735 -0.069279599     0.000085918  0.092615143  0.000587035
    -1.630997144 -0.094782085 15.192269718     0.000009781  0.000417138  0.065826602

 POSITION                                       TOTAL-FORCE (eV/Angst)
 -----------------------------------------------------------------------------------
      0.02359      0.40624      5.66686         0.000443     -0.001397      0.000596
      9.49469      1.52491      6.78082         0.002034      0.000452     -0.007867
      5.91730      2.83144      6.31296        -0.003393     -0.003143     -0.003988
     -0.37175      0.25404      8.56456         0.000564     -0.002472      0.000857
     11.78857      2.02900      7.17298         0.001757     -0.002203     -0.001480
      6.33415      9.33747      7.02813        -0.000706     -0.003048      0.000712
     15.64125     10.46996      8.58256         0.001970      0.002102     -0.000317
     16.14309     10.64913      4.83968         0.000373     -0.001446     -0.000833
      2.29491      5.42651      8.13913        -0.001589      0.000446      0.001038
      2.83725      5.53448      4.44652         0.001911     -0.000423      0.002363
      5.12725     -0.04528      8.30921        -0.000030      0.001009      0.001176
     11.50038     10.72670      4.38802         0.000363     -0.001579      0.002164
      8.09079      5.07858     12.06402        -0.001620      0.001651      0.001055
      8.55518      5.10674      8.24083        -0.001598      0.000209      0.001675
      3.20350      5.63118      0.58633         0.000321      0.000935      0.001203
      1.96256      5.52075     11.95188        -0.000819      0.000378      0.001118
     11.88051     10.77008      0.63471         0.000708      0.000407      0.003459
     10.67216     10.70233     12.00982        -0.000097      0.001108      0.002737
      9.02015      5.04061      4.46286        -0.000187     -0.000041      0.001670
      9.33706      5.12119      0.68073         0.000106      0.000785      0.000249
     13.19056     10.37640      2.64689         0.000196     -0.000131      0.000041
      1.90887      4.10784      6.16715         0.000089     -0.000016     -0.000076
      6.98926      6.29002     13.90288        -0.000223      0.000153      0.000126
      7.37357      6.29690     10.04978        -0.000339     -0.000050      0.000162
      2.60945      4.14599      2.45512         0.000477      0.000026     -0.000130
     12.82512     10.47898      6.45012         0.000408      0.000795      0.000061
     13.82250      7.54315      4.61325        -0.000610      0.000079      0.000940
     13.47385      7.51535      8.33988        -0.000849     -0.000048      0.000405
      4.53692      6.04810      8.14881        -0.000531      0.000326      0.000021
      4.23805      5.94484     11.92042        -0.000207      0.000285     -0.000721
      8.07525      2.94754      4.59811         0.001246     -0.000308     -0.001289
      7.68151      2.97435      8.27827        -0.000371      0.000057     -0.001657
     11.33349      5.14405      4.42058        -0.000461     -0.000938      0.000694
     10.87816      5.22771      8.41449        -0.000986     -0.000293      0.000893
      9.74168      8.87475      8.12179        -0.000139      0.000119      0.000323
      9.26782      8.83510     11.89284        -0.000242      0.000276      0.000573
      4.35651      1.90611      4.35618         0.002033      0.000653     -0.003118
      3.94400      1.88175      7.92616         0.000245      0.000225     -0.001558
     12.40434     10.41374     10.29979        -0.000212      0.000353     -0.000415
      1.31395      4.07231     13.80951         0.000394     -0.000102     -0.000094
      8.24050      6.49841      6.23830        -0.000022      0.000214     -0.000130
      8.30897      6.37271      2.52756         0.000617      0.000463      0.000021
      1.66632      4.03159     10.00183        -0.000353     -0.000238     -0.000220
     11.94383     10.37283     14.06706        -0.000241     -0.000374     -0.000061
     13.12051      7.56220     12.22094        -0.000531      0.000067      0.000613
     14.29631      7.63232      0.85646        -0.000582      0.000074      0.000874
      5.47452      6.07467      0.64189        -0.000084      0.000691     -0.000397
      5.02405      6.24363      4.59460         0.000225     -0.000768     -0.000071
      7.13936      2.96835     12.12390         0.000023      0.000365     -0.000529
      8.32439      3.04823      0.82850        -0.000187      0.000531     -0.000561
     10.41772      5.23738     12.09261        -0.000586      0.000302      0.000619
     11.66656      5.26752      0.66996        -0.000534     -0.000237      0.000181
     10.47154      8.90755      0.46877        -0.000265      0.000118      0.001003
     10.08335      8.87016      4.30308         0.000485     -0.000453      0.000715
      3.50392      1.87975     11.79314         0.000008      0.000540     -0.001111
      4.74014      1.97876      0.56058         0.000356      0.000677     -0.001244
     11.10917      7.44340     10.19249         0.000346      0.000056     -0.000485
     11.34369      7.25468      6.35602         0.000053      0.000093     -0.000299
     11.83784      7.42181      2.53529         0.000258      0.000043     -0.000675
     10.69111      7.38203     13.96337         0.000616      0.000002     -0.000349
      5.18613      3.73384      9.92546         0.000368     -0.000027     -0.000984
     15.93097      8.52666      6.61525        -0.001383      0.001340      0.001229
      5.93323      3.91275      2.73095         0.000848      0.000857     -0.000463
      4.70533      3.74071     13.91036         0.000136      0.000473     -0.000445
 -----------------------------------------------------------------------------------
    total drift:                                0.005092     -0.015237     -0.003034
```

The levels, in eV, are:

```
on the mesh  k = 0.0000 0.5000 0.0000  highest filled 1.0517  lowest empty 2.1708
on the mesh  k = 0.0000 0.0000 0.0000  highest filled 1.0422  lowest empty 1.7917
```

The gap is 1.7917 − 1.0517 = 0.7400 eV.

Step 3:

```
point 1
DAV:  19    -0.974950915166E+03   -0.10717E-05   -0.98306E-07  3960   0.881E-03
   1 F= -.97495092E+03 E0= -.97495092E+03  d E =-.238243E-24
  in kB       1.39846     0.92398     0.48929    -0.20855    -1.24055    26.15423
  largest force 540.3 meV/Å
point 2
DAV:  20    -0.975266283632E+03   -0.15834E-05   -0.15659E-06  4065   0.121E-02
   1 F= -.97526628E+03 E0= -.97526628E+03  d E =-.929604E-21
  in kB       0.24989     0.03742    -0.26053    -0.01382    -0.06617    16.21257
  largest force 169.7 meV/Å
point 3
DAV:  16    -0.975272444886E+03   -0.71642E-06   -0.96707E-06  5355   0.147E-02
   1 F= -.97527244E+03 E0= -.97527244E+03  d E =-.578765E-11
  in kB      -0.43044    -0.56022    -0.46319    -0.01107     0.06269    15.60809
  largest force 202.9 meV/Å
point 4
DAV:  13    -0.975296985951E+03    0.29665E-05   -0.84020E-06  4890   0.171E-02
   1 F= -.97529699E+03 E0= -.97529699E+03  d E =-.165804E-12
  in kB      -0.73329    -0.62070    -0.60792     0.06054     0.07030    15.68108
  largest force 54.6 meV/Å
point 5
DAV:  12    -0.975305703009E+03   -0.27759E-05   -0.94982E-06  5460   0.151E-02
   1 F= -.97530570E+03 E0= -.97530570E+03  d E =-.440646E-14
  in kB      -0.36902    -0.32564    -0.71714    -0.09550     0.02686    15.50533
  largest force 41.8 meV/Å
point 6
DAV:  12    -0.975314794427E+03   -0.25879E-05   -0.67573E-06  5115   0.132E-02
   1 F= -.97531479E+03 E0= -.97531479E+03  d E =-.257235E-15
  in kB      -0.23014    -0.25868    -0.73278    -0.16019     0.05195    15.14770
  largest force 59.9 meV/Å
point 7
DAV:  12    -0.975327623581E+03   -0.17783E-05   -0.59167E-06  4845   0.123E-02
   1 F= -.97532762E+03 E0= -.97532762E+03  d E =-.796531E-16
  in kB      -0.20714    -0.22035    -0.50745    -0.11984     0.01647    14.76852
  largest force 60.4 meV/Å
point 8
DAV:  16    -0.975331902259E+03   -0.24259E-06   -0.11565E-05  5220   0.157E-02
   1 F= -.97533190E+03 E0= -.97533190E+03  d E =-.691460E-14
  in kB      -0.38085    -0.16051    -0.26893    -0.00626    -0.10791    14.26618
  largest force 110.7 meV/Å
point 9
DAV:  11    -0.975327397153E+03   -0.11924E-05   -0.10373E-05  5610   0.159E-02
   1 F= -.97532740E+03 E0= -.97532740E+03  d E =-.185893E-11
  in kB      -0.70682    -0.62789    -0.26397     0.28315    -0.04355    14.46660
  largest force 165.2 meV/Å
point 10
DAV:  11    -0.975334474045E+03   -0.24225E-05   -0.50937E-06  4305   0.163E-02
   1 F= -.97533447E+03 E0= -.97533447E+03  d E =-.578292E-14
  in kB      -0.65072    -0.53647    -1.12066    -0.12723     0.07476    14.47631
  largest force 88.4 meV/Å
point 11
DAV:  12    -0.975341211306E+03   -0.14281E-05   -0.33041E-06  4215   0.133E-02
   1 F= -.97534121E+03 E0= -.97534121E+03  d E =-.301478E-13
  in kB      -0.31309    -0.29052    -0.44153    -0.06305     0.04334    14.28868
  largest force 26.4 meV/Å
point 12
DAV:  17    -0.975341214026E+03   -0.15903E-05   -0.17332E-06  4155   0.112E-02
   1 F= -.97534121E+03 E0= -.97534121E+03  d E =-.155090E-27
  in kB      -0.34703    -0.32215    -0.48102    -0.06078     0.04721    14.28883
  largest force 26.2 meV/Å
point 13
DAV:  11    -0.975342538939E+03    0.99121E-06   -0.77669E-06  5175   0.174E-02
   1 F= -.97534254E+03 E0= -.97534254E+03  d E =-.279685E-19
  in kB      -0.47536    -0.47423    -0.61707     0.01165    -0.03579    14.21693
  largest force 19.9 meV/Å
```

The last point's cell, positions and forces are:

```
  volume of cell :     2020.12
      direct lattice vectors                 reciprocal lattice vectors
    12.321393747  0.005849847 -0.001740528     0.081182880 -0.045097527  0.012876452
     6.035861625 10.845919624 -0.068688961    -0.000043705  0.092228605  0.000585870
    -2.452423993 -0.097219152 15.121439705     0.000009146  0.000413756  0.066135413

 POSITION                                       TOTAL-FORCE (eV/Angst)
 -----------------------------------------------------------------------------------
     -0.27485      0.30720      6.04457        -0.010534     -0.016303      0.004500
      9.22352      1.72547      6.87180        -0.002565      0.016230     -0.005126
      5.42167      3.31949      6.08157        -0.002608     -0.003024      0.000445
     -0.89782      0.28476      8.90430        -0.005568      0.013924     -0.003938
     11.53739      2.03232      7.44500         0.003985     -0.001805      0.007316
      5.80973      9.30559      7.47837        -0.001050      0.001411      0.003986
     15.16880     10.74851      8.82432        -0.000014      0.003256      0.002601
     15.96934     10.76554      5.06510        -0.000538      0.003532      0.001647
      1.75614      5.41438      8.06259        -0.000250      0.000541     -0.000910
      2.71637      5.40582      4.45212         0.005359     -0.001809      0.003564
      4.72291     -0.01216      8.24776        -0.001535     -0.000318      0.002506
     11.41128     10.75788      4.31844        -0.001182     -0.002862      0.004621
      7.46754      5.13694     11.94573        -0.001177     -0.001210     -0.000846
      8.07847      5.24431      8.10896         0.000269      0.001786     -0.002657
      3.19949      5.59754      0.54677         0.003137     -0.000716      0.000506
      1.29178      5.51766     11.84637        -0.002577      0.001608      0.001461
     11.98360     10.78831      0.59385         0.000526     -0.002788     -0.000424
     10.10933     10.75588     11.92934        -0.001072     -0.004019      0.002695
      8.87785      5.11726      4.37541        -0.001195     -0.000545     -0.000736
      9.39963      5.14779      0.62648         0.001268     -0.001164     -0.000182
     13.20053     10.41315      2.67739         0.001603      0.001319     -0.000266
      1.57712      4.02448      6.10410         0.001386     -0.003522      0.002030
      6.30423      6.32802     13.75863         0.001072     -0.000723     -0.000524
      6.83731      6.39608      9.92154         0.001639      0.001792     -0.001052
      2.52066      4.10439      2.36942         0.001395     -0.002089      0.000043
     12.55868     10.45657      6.47166         0.001194     -0.002857      0.000542
     13.82846      7.49290      4.64527         0.001761     -0.002795     -0.000097
     13.00565      7.52601      8.41181        -0.003128      0.002230      0.000191
      3.96564      6.14338      8.09594         0.000306      0.003367      0.002258
      3.56325      5.98334     11.82154         0.001071      0.001125     -0.000363
      7.99854      3.00378      4.56511         0.000805     -0.000093     -0.000178
      7.13159      3.14174      8.08893        -0.001271      0.003609     -0.001394
     11.19195      5.23876      4.43678         0.002687      0.002663     -0.001679
     10.40035      5.31372      8.34621         0.000981      0.000307      0.001460
      9.34192      8.99657      7.97068         0.007565     -0.004457      0.000544
      8.66453      8.91967     11.76809        -0.001417     -0.000822     -0.000763
      4.22426      1.86722      4.18423        -0.001005      0.002669     -0.006066
      3.57761      1.91293      7.73847        -0.001334      0.003149     -0.006356
     11.91284     10.41926     10.30339        -0.003898      0.007497     -0.000353
      0.59191      4.04668     13.66320         0.001199     -0.001424     -0.001834
      7.96807      6.62934      6.05873         0.001000     -0.000184     -0.000291
      8.27079      6.40870      2.39102         0.002517     -0.002063     -0.000427
      1.07255      4.01732      9.89753        -0.000830      0.001932     -0.001400
     11.29574     10.37786     14.02910        -0.000078     -0.000812     -0.001582
     12.49685      7.56490     12.20089         0.000200     -0.002429      0.000738
     14.37094      7.62911      0.87722         0.000406     -0.000858      0.000551
      5.46801      6.05122      0.63223        -0.000114     -0.000538     -0.001055
      4.97080      5.80611      4.74375         0.000045     -0.001363     -0.000517
      6.51766      3.02245     12.00707        -0.000652      0.000223     -0.000482
      8.41084      3.05878      0.75970        -0.000725      0.000516      0.000293
      9.79181      5.28398     12.00938        -0.000944      0.000196     -0.000750
     11.72913      5.29438      0.66352         0.000953      0.000302     -0.000928
     10.57254      8.93165      0.40294         0.001478      0.000274     -0.001231
      9.99075      8.91293      4.12691         0.001750     -0.000461      0.001260
      2.93330      1.88902     11.59828         0.000006      0.000666     -0.002692
      4.80262      1.93311      0.37773         0.001206      0.000045     -0.002992
     10.53633      7.51818     10.12715        -0.002141      0.000260     -0.000685
     11.04826      7.38280      6.30809        -0.002595      0.001578     -0.000445
     11.87606      7.44284      2.51909        -0.000923      0.000756      0.000948
     10.00241      7.41631     13.88046        -0.001326     -0.000019      0.002052
      4.64013      3.80030      9.80028         0.004437     -0.010268     -0.001410
     15.42247      8.77941      6.91402        -0.000985     -0.001352      0.001846
      5.89798      3.81153      2.60980         0.001675     -0.002219     -0.000517
      4.00483      3.76592     13.76814         0.000354     -0.000855      0.002542
 -----------------------------------------------------------------------------------
    total drift:                               -0.016739      0.004602     -0.008426
```

The levels, in eV, are:

```
on the mesh  k = 0.0000 0.5000 0.0000  highest filled 1.0546  lowest empty 2.1443
on the mesh  k = 0.0000 0.0000 0.0000  highest filled 1.0476  lowest empty 1.7685
```

The gap is 1.7685 − 1.0546 = 0.7139 eV.

Step 4:

```
point 1
DAV:  17    -0.973878513157E+03   -0.17658E-05   -0.15222E-06  4140   0.124E-02
   1 F= -.97387851E+03 E0= -.97387851E+03  d E =-.508398E-15
  in kB       1.82422     1.49359     0.47984    -0.31767    -1.19852    29.39946
  largest force 529.8 meV/Å
point 2
DAV:  20    -0.974218937937E+03   -0.31776E-05   -0.27512E-06  4230   0.102E-02
   1 F= -.97421894E+03 E0= -.97421894E+03  d E =-.280631E-14
  in kB       0.20195    -0.24534     0.06405     0.01679     0.10160    18.10181
  largest force 143.9 meV/Å
point 3
DAV:  13    -0.974218067916E+03   -0.24794E-05   -0.51609E-06  4605   0.163E-02
   1 F= -.97421807E+03 E0= -.97421807E+03  d E =-.229631E-11
  in kB      -0.64205    -0.01322    -0.76795    -0.24648    -0.27592    17.75931
  largest force 207.2 meV/Å
point 4
DAV:  14    -0.974247624944E+03   -0.10272E-06   -0.48855E-06  4380   0.174E-02
   1 F= -.97424762E+03 E0= -.97424762E+03  d E =-.297312E-11
  in kB      -0.74601    -0.61114    -0.72784    -0.02901    -0.10104    18.29898
  largest force 64.6 meV/Å
point 5
DAV:  11    -0.974249714086E+03   -0.30339E-05   -0.44184E-06  4395   0.153E-02
   1 F= -.97424971E+03 E0= -.97424971E+03  d E =-.391879E-11
  in kB      -0.48708    -0.41605    -0.64569     0.02511     0.00833    18.19277
  largest force 36.3 meV/Å
point 6
DAV:  18    -0.974249726898E+03   -0.22499E-05   -0.22990E-06  4155   0.105E-02
   1 F= -.97424973E+03 E0= -.97424973E+03  d E =-.704725E-19
  in kB      -0.50315    -0.42997    -0.65349     0.01731     0.00356    18.19445
  largest force 36.7 meV/Å
point 7
DAV:  13    -0.974253877759E+03   -0.18472E-05   -0.27589E-06  3990   0.162E-02
   1 F= -.97425388E+03 E0= -.97425388E+03  d E =-.104602E-14
  in kB      -0.40541    -0.44680    -0.54092     0.02174    -0.05728    18.03442
  largest force 17.5 meV/Å
point 8
DAV:  12    -0.974254928562E+03   -0.13579E-05   -0.13723E-06  3960   0.126E-02
   1 F= -.97425493E+03 E0= -.97425493E+03  d E =-.128398E-12
  in kB      -0.41536    -0.35289    -0.56756    -0.01223    -0.07026    17.91615
  largest force 23.8 meV/Å
point 9
DAV:  11    -0.974255052910E+03   -0.11626E-06   -0.28163E-06  4215   0.147E-02
   1 F= -.97425505E+03 E0= -.97425505E+03  d E =-.626538E-12
  in kB      -0.45137    -0.41528    -0.60561     0.00515    -0.04634    17.88005
  largest force 20.0 meV/Å
point 10
DAV:   8    -0.974255298141E+03   -0.96377E-06   -0.54038E-06  4665   0.148E-02
   1 F= -.97425530E+03 E0= -.97425530E+03  d E =-.951077E-12
  in kB      -0.48227    -0.47697    -0.64856     0.01538    -0.03555    17.91345
  largest force 11.6 meV/Å
point 11
DAV:  11    -0.974254144578E+03    0.11085E-05   -0.17079E-05  5400   0.186E-02
   1 F= -.97425414E+03 E0= -.97425414E+03  d E =-.154989E-11
  in kB      -0.35141    -0.32734    -0.47894     0.01144     0.01156    17.96378
  largest force 34.5 meV/Å
point 12
DAV:  11    -0.974255412969E+03   -0.24937E-06   -0.11503E-05  5205   0.162E-02
   1 F= -.97425541E+03 E0= -.97425541E+03  d E =-.459476E-11
  in kB      -0.41589    -0.38097    -0.54185     0.00389    -0.02659    17.89657
  largest force 18.7 meV/Å
```

The last point's cell, positions and forces are:

```
  volume of cell :     2031.55
      direct lattice vectors                 reciprocal lattice vectors
    12.391580742 -0.011829733 -0.001765814     0.080659851 -0.044592792  0.017315699
     6.058274492 10.928149735 -0.077548939     0.000087410  0.091463033  0.000661251
    -3.277356530 -0.105280497 14.995429215     0.000009950  0.000467750  0.066692446

 POSITION                                       TOTAL-FORCE (eV/Angst)
 -----------------------------------------------------------------------------------
     -0.69548      0.24463      6.13541         0.000177     -0.006461     -0.001451
      8.92509      1.82785      6.91038         0.011772     -0.013843     -0.000042
      5.01153      3.23636      6.00505         0.000137     -0.001078      0.003949
     -1.36977      0.38532      8.98508         0.015414      0.000450     -0.010647
     11.25319      2.03861      7.44048        -0.006071      0.003471      0.001893
      5.31833      9.39564      7.63727         0.000131      0.004003     -0.000204
      8.71883      0.05715      8.97086        -0.002244     -0.001650      0.001626
     15.62646     10.84745      5.16866        -0.003389     -0.000388     -0.001332
     13.65269      5.44891      7.93512        -0.000690      0.000471      0.000215
      2.54989      5.37771      4.41695         0.001580     -0.001112      0.001073
      4.26137     -0.02877      8.19187        -0.001134      0.001022      0.001055
     11.23170     10.80029      4.22927        -0.000089      0.000062     -0.000067
      6.86758      5.16593     11.80941        -0.000246      0.000886      0.000415
      7.63348      5.30394      7.97507        -0.001096      0.001194      0.001005
      3.19095      5.60536      0.50970         0.000368     -0.000394     -0.000011
      0.63951      5.55211     11.70486         0.000748     -0.000253      0.000670
     12.04186     10.83582      0.55801         0.000741      0.002188      0.000683
      9.52720     10.81419     11.81290         0.000098      0.001460      0.000577
      8.74790      5.17442      4.30973         0.000957      0.001675      0.001910
      9.46582      5.16504      0.59556        -0.000533      0.000488      0.001244
     13.13440     10.46379      2.71372        -0.000046     -0.001033      0.000040
      1.28016      4.00899      6.00432        -0.000156     -0.000608     -0.000077
      5.64915      6.35937     13.58018         0.000047      0.000262      0.000341
      6.32841      6.44206      9.76587        -0.000453      0.000345      0.000090
      2.44415      4.10191      2.28541        -0.000898      0.000277     -0.000146
     12.17582     10.43155      6.47172        -0.000607      0.001765      0.001118
     13.82054      7.49020      4.60825         0.000727     -0.000534     -0.000988
     12.55848      7.54213      8.38859        -0.000481      0.001242     -0.000574
      3.45552      6.24270      8.00931        -0.000017      0.000500     -0.001055
      2.91139      6.03142     11.71114        -0.000761      0.000029     -0.000871
      7.95454      3.03167      4.51727         0.000583     -0.001275     -0.000252
      6.67762      3.20223      7.98154        -0.000912     -0.000139     -0.000656
     11.05467      5.37133      4.47715        -0.000422      0.000987     -0.000524
      9.95114      5.37151      8.26664        -0.000599      0.000036      0.000837
      8.86929      9.09286      7.85526         0.000101      0.000242     -0.000157
      8.07195      8.98784     11.59515         0.000255      0.000100      0.000067
      4.05600      1.83132      4.02524        -0.000791     -0.000220     -0.000927
      3.17163      1.90736      7.58043        -0.002855     -0.000010     -0.000075
     11.39692     10.44166     10.26301        -0.000296     -0.000048      0.000243
     -0.12185      4.05006     13.46709        -0.000601     -0.000137     -0.000630
      7.66979      6.68927      5.89857        -0.000137      0.000323      0.000257
      8.25096      6.44019      2.27995        -0.000143     -0.000231     -0.000464
      0.52648      4.05091      9.74384        -0.000288      0.000318      0.000073
     10.61252     10.40049     13.95915         0.000441      0.000070     -0.000045
     11.89929      7.56649     12.13835        -0.000137     -0.000070      0.000678
     14.44078      7.62494      0.89826         0.000090      0.000431      0.000095
      5.46198      6.04591      0.64648        -0.000518      0.000456      0.000300
      4.81417      5.62959      4.77959        -0.000335      0.001232     -0.000071
      5.88955      3.06117     11.89186        -0.000748      0.000165      0.000069
      8.46455      3.07942      0.74307        -0.000555     -0.000443     -0.000085
      9.18963      5.31359     11.91137        -0.000403      0.000316      0.000087
     11.79154      5.33076      0.69250         0.000031      0.001655      0.000446
     10.64257      8.97738      0.31912        -0.000262      0.000634      0.000512
      9.82306      8.96468      3.94237        -0.000728      0.000712     -0.000043
      2.36924      1.87803     11.39856         0.000495      0.000352     -0.000633
      4.87157      1.90805      0.26509        -0.000159     -0.000662     -0.001197
      9.99554      7.56990     10.03790        -0.000373      0.000562     -0.000086
     10.65164      7.53155      6.26648        -0.000618     -0.000694     -0.000390
     11.85988      7.49750      2.51319        -0.000914      0.000051     -0.000205
      9.30538      7.45501     13.75974         0.000216     -0.000166      0.000027
      4.10290      3.85621      9.65483        -0.001194     -0.000571      0.000807
     14.98913      8.92875      7.05268        -0.000751      0.000700      0.000228
      5.83085      3.76859      2.56741        -0.000553      0.001112      0.000276
      3.28648      3.78793     13.61356        -0.000905     -0.000224      0.000998
 -----------------------------------------------------------------------------------
    total drift:                                0.030357     -0.023257     -0.008377
```

The levels, in eV, are:

```
on the mesh  k = 0.0000 0.5000 0.0000  highest filled 1.0330  lowest empty 2.0924
on the mesh  k = 0.0000 0.0000 0.0000  highest filled 1.0242  lowest empty 1.7300
```

The gap is 1.7300 − 1.0330 = 0.6970 eV.

The table follows the longest of each kind of bond that the unstrained crystal has, which are the contacts within 1.2 times an atom's nearest distance and under 1 Å longer than the sum of the covalent radii, or else under 1.1 times that sum, counting only a cation's distances to anions. Together, the steps are:

| strain (%) | stress (GPa) | energy (meV/atom) | volume (Å³/atom) | space group | gap on the mesh (eV) | longest Ge–Se (Å) | longest La–Cl (Å) | longest La–Se (Å) | longest Li–Cl (Å) | longest Li–Se (Å) | longest Y–Se (Å) |
| --- | --- | --- | --- | --- | --- | --- | --- | --- | --- | --- | --- |
| 0.00 | 0.000 | 0.00 | 31.345 | P1 | 0.750 | 2.476 | 2.827 | 3.423 | 2.634 | 3.162 | 3.272 |
| 5.34 | 0.568 | 2.99 | 31.381 | P1 | 0.749 | 2.481 | 2.823 | 3.449 | 2.654 | 3.227 | 3.267 |
| 10.72 | 1.083 | 11.69 | 31.438 | P1 | 0.740 | 2.488 | 2.816 | 3.533 | 2.634 | 3.282 | 3.251 |
| 16.10 | 1.422 | 24.89 | 31.564 | P1 | 0.714 | 2.509 | 2.817 | 4.125 | 2.723 | 3.896 | 3.256 |
| 21.50 | 1.790 | 41.87 | 31.743 | P1 | 0.697 | 2.522 | 2.819 | 4.588 | 2.725 | 3.931 | 3.577 |

In the relaxed steps the other five stresses stay within 0.007 GPa of the unstrained cell's. The first step's rise in stress over its strain is 10.6 GPa, where the elastic tensor, calculated separately, gives 11.1 for a very small one. The work of a step is the mean of stress times volume at its two ends, times its logarithmic strain, summed over the components. Up to step 4 that comes to 41.8 meV per atom, against a rise in energy of 41.9.

The stress was at its highest in the last relaxed step, and the steps ended there, so that stress, 1.79 GPa at a strain of 21.5%, is only a lower bound on this path's strength. By the last relaxed step a new bond has formed, Li–Se, from 4.02 Å at rest to 2.70, so the structure is rearranging and not only stretching. A contact that was no bond at rest counts as a new one once it comes from beyond 1.25 to within 1.15 times its atom's nearest distance at rest, or from beyond 1.5 to within 1.2, if it is then under 1 Å longer than the sum of the covalent radii.

### All the loads

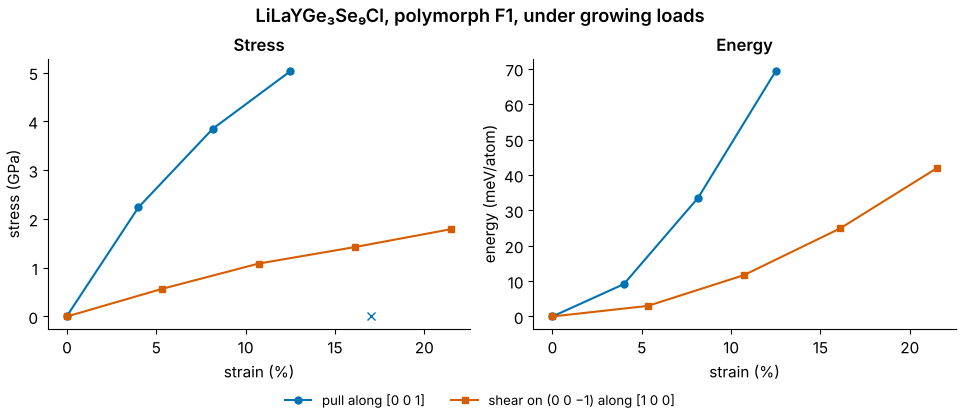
The stress (left) and the energy (right) of polymorph F1 along each load, with the other strains and the atoms relaxed at every step. A curve that ends without a peak gives only a lower bound on its strength. A cross at zero stress marks the strain of a further step, which isn't drawn since its atoms didn't settle.

In the pull along [0 0 1], the atoms were still moving when the last step stopped, with a force of 558 meV/Å. By then one Y–Se contact had come from 4.07 Å at rest to a bond's 2.99, so the structure may have been changing into another. These strengths are for a perfect crystal at 0 K, with its symmetry kept, and along these loads alone. The weakest direction may be another, and vibrations and flaws would lower them all. Their ranges come from the steps' size alone, and leave out the k-mesh and the functional's error.
